# Simulated properties of MnV3Pd2F21, polymorph S165

The nominal charges in MnV3Pd2F21 are Mn +2, V +5, Pd +2 and F -1. A structure search gave the polymorphs and their orderings their names. “The learned potential” is the interatomic potential of that search. Our DFT code, like VASP, is a plane-wave DFT code. r²SCAN+EpsX is a hybrid whose share of exact exchange is set by the crystal's calculated ε∞. These logs supplement a report on the compound, whose other calculations supply the inputs that aren't derived here.

S165, an ordered state, as relaxed in r²SCAN+rVV10 with no U, in fractional coordinates:
P1; a 4.873, b 5.267, c 14.186, α 97.4, β 94.0, γ 90.4
Mn 0.770 0.598 0.527
V 0.254 0.097 0.519
V 0.576 0.391 0.755
V 0.446 0.419 0.217
Pd 0.402 0.944 0.004
Pd 0.909 0.449 0.006
F 0.062 0.113 0.959
F 0.748 0.784 0.048
F 0.176 0.218 0.161
F 0.760 0.573 0.216
F 0.466 0.199 0.834
F 0.737 0.616 0.840
F 0.854 0.607 0.412
F 0.117 0.086 0.405
F 0.683 0.590 0.654
F 0.416 0.147 0.649
F 0.278 0.564 0.744
F 0.618 0.143 0.239
F 0.578 0.257 0.490
F 0.966 0.936 0.568
F 0.874 0.223 0.733
F 0.298 0.655 0.153
F 0.334 0.518 0.325
F 0.106 0.416 0.557
F 0.427 0.784 0.505
F 0.225 0.611 0.953
F 0.587 0.281 0.058
Mn has 6 F at 1.72–2.01 Å; V has 5 or 6 F at 1.68–1.98 Å, not counting any longer bonds; Pd has 4 F at 1.97–2.03 Å.
By those neighbours, no two Mn share an anion; the V polyhedra share corners with one another and form isolated groups; the Pd polyhedra share corners with one another and form sheets. All the bonds between cations and anions together form isolated groups and sheets.

A calculation below may use another cell or other axes, or relax the structure again.

## Magnetism of MnV3Pd2F21, polymorph S165

These runs look for the magnetic ground state. They fix a Hubbard U, try several fillings of the open shells, and go on to compare spin orders where there are any to compare.

Starting structure, polymorph S165, as r²SCAN+rVV10 relaxed it
atoms  volume (Å³ an atom)
27     13.339

Our DFT code, linear response in r²SCAN+U, polymorph S165, in a first state, with U in = Mn 4.0 eV, Pd 4.0 eV, V 4.0 eV, cell repeated 2×1×1
Crystal: 54 atoms, lattice volume = 720.311 Å³
V (atom 21 and its equivalents): n₀ = 2.8161, χ₀ = -0.3043 eV⁻¹, χ = -0.1180 eV⁻¹, U = 5.187 eV
V (atom 22 and its equivalents): n₀ = 2.7941, χ₀ = -0.4982 eV⁻¹, χ = -0.1239 eV⁻¹, U = 6.047 eV
V (atom 23 and its equivalents): n₀ = 2.8159, χ₀ = -0.4627 eV⁻¹, χ = -0.1247 eV⁻¹, U = 5.860 eV
Mn (atom 24 and its equivalents): n₀ = 4.8242, χ₀ = -0.1462 eV⁻¹, χ = -0.0826 eV⁻¹, U = 5.261 eV
Pd (atom 25 and its equivalents): n₀ = 8.5114, χ₀ = -0.1266 eV⁻¹, χ = -0.0890 eV⁻¹, U = 3.329 eV
Pd (atom 26 and its equivalents): n₀ = 8.5009, χ₀ = -0.1457 eV⁻¹, χ = -0.0953 eV⁻¹, U = 3.563 eV

Our DFT code, linear response in r²SCAN+U, polymorph S165, in the lowest state of the search below, with U in = Mn 5.26 eV, Pd 3.45 eV, V 5.7 eV, cell repeated 2×1×1
Crystal: 54 atoms, lattice volume = 720.311 Å³
V (atom 21 and its equivalents): n₀ = 2.7550, χ₀ = -0.2892 eV⁻¹, χ = -0.1157 eV⁻¹, U = 5.182 eV
V (atom 22 and its equivalents): n₀ = 2.7403, χ₀ = -0.4914 eV⁻¹, χ = -0.1234 eV⁻¹, U = 6.046 eV
V (atom 23 and its equivalents): n₀ = 2.7628, χ₀ = -0.4541 eV⁻¹, χ = -0.1242 eV⁻¹, U = 5.847 eV
Mn (atom 24 and its equivalents): n₀ = 4.7983, χ₀ = -0.1375 eV⁻¹, χ = -0.0797 eV⁻¹, U = 5.279 eV
Pd (atom 25 and its equivalents): n₀ = 8.5143, χ₀ = -0.1327 eV⁻¹, χ = -0.0916 eV⁻¹, U = 3.366 eV
Pd (atom 26 and its equivalents): n₀ = 8.5030, χ₀ = -0.1543 eV⁻¹, χ = -0.0983 eV⁻¹, U = 3.615 eV

U by element, polymorph S165. The U used comes from the state before the last search, as the mean over that element's sites, and the last column is how far it moves when recalculated in that search's lowest state
element  U used (eV)  from             change (eV)
Mn       5.26         linear response  0.02
Pd       3.45         linear response  0.04
V        5.7          linear response  -0.01

Occupation-matrix control in r²SCAN+U, polymorph S165, V with 1 electrons on one of the cell's three V ions, over which the whole cell's energy is shared, while the others start as they last ended: 5 of 5 starts converged (the shell has 5 high-spin fillings), and the lowest 5 are listed
start            above lowest (eV an ion)  gap (eV)  moments (μB)
↑ xy, ↓ none     0.0000                    1.15      V |m| 0.00 to 0.78 Mn +3.21 Pd -0.00,-0.00
↑ z2, ↓ none     0.0001                    1.14      V |m| 0.00 to 0.78 Mn +3.21 Pd -0.00,-0.00
↑ xz, ↓ none     0.3982                    1.12      V |m| 0.00 to 0.77 Mn +3.22 Pd -0.00,-0.00
↑ yz, ↓ none     0.4033                    1.12      V |m| 0.00 to 0.77 Mn +3.21 Pd -0.00,-0.00
↑ x2-y2, ↓ none  2.2872                    0.25      V |m| 0.00 to 0.76 Mn +3.25 Pd -0.00,-0.00

Occupation-matrix control in r²SCAN+U, polymorph S165, V with 0 electrons on two of the cell's three V ions, over which the whole cell's energy is shared, while the others start as they last ended: 1 of 1 starts converged (the shell has 1 high-spin filling), and the lowest 1 are listed
start           above lowest (eV an ion)  gap (eV)  moments (μB)
↑ none, ↓ none  0.0000                    1.15      V |m| 0.00 to 0.78 Mn +3.21 Pd -0.00,-0.00

Occupation-matrix control in r²SCAN+U, polymorph S165, Mn with 4 electrons: 9 of 9 starts converged (the shell has 5 high-spin fillings), and the lowest 9 are listed
start                     above lowest (eV an ion)  gap (eV)  moments (μB)
↑ xz yz x2-y2 xy, ↓ none  0.0000                    1.15      V |m| 0.00 to 0.78 Mn +3.22 Pd -0.00,-0.00
↑ z2 yz x2-y2 xy, ↓ none  0.0000                    1.15      V |m| 0.00 to 0.78 Mn +3.21 Pd -0.00,-0.00
↑ z2 xz x2-y2 xy, ↓ none  0.0000                    1.14      V |m| 0.00 to 0.78 Mn +3.21 Pd -0.00,-0.00
↑ z2 xz yz x2-y2, ↓ none  0.0001                    1.15      V |m| 0.00 to 0.78 Mn +3.21 Pd -0.00,-0.00
↑ xz yz xy, ↓ xy          1.5165                    1.14      V |m| 0.00 to 0.76 Mn +1.58 Pd -0.00,-0.00
↑ z2 xz yz xy, ↓ none     1.5457                    0.24      F |m| 0.00 to 0.15 V |m| 0.00 to 0.79 Mn +3.10 Pd -0.00,-0.00
↑ xz yz xy, ↓ yz          2.0454                    1.12      V |m| 0.00 to 0.77 Mn +1.61 Pd -0.00,+0.00
↑ yz xy, ↓ yz xy          3.6682                    1.18      V |m| 0.00 to 0.76 Mn +0.00 Pd -0.00,-0.00
↑ xz yz, ↓ xz yz          5.1265                    0.75      V |m| 0.00 to 0.77 Mn +0.01 Pd -0.00,-0.00

Occupation-matrix control in r²SCAN+U, polymorph S165, Pd with 8 electrons: 12 of 12 starts converged (the shell has 10 high-spin fillings), and the lowest 10 are listed
start                               above lowest (eV an ion)  gap (eV)  moments (μB)
↑ z2 xz yz xy, ↓ z2 xz yz xy        0.0000                    1.15      V |m| 0.00 to 0.78 Mn +3.21 Pd -0.00,-0.00
↑ z2 xz yz x2-y2 xy, ↓ z2 yz x2-y2  0.3032                    0.00      V |m| 0.00 to 0.78 Mn +3.21 Pd +0.02,+1.13
↑ xz yz x2-y2 xy, ↓ xz yz x2-y2 xy  0.3134                    0.00      V |m| 0.00 to 0.78 Mn +3.21 Pd -1.20,-0.05
↑ z2 xz yz x2-y2 xy, ↓ yz x2-y2 xy  0.3151                    0.00      V |m| 0.00 to 0.78 Mn +3.21 Pd +1.20,+0.05
↑ z2 xz yz x2-y2 xy, ↓ z2 xz x2-y2  0.5078                    0.00      V |m| 0.01 to 0.78 Mn +3.21 Pd +1.20,+1.12
↑ z2 xz yz x2-y2 xy, ↓ xz yz x2-y2  0.5079                    0.00      V |m| 0.01 to 0.78 Mn +3.21 Pd +1.20,+1.12
↑ z2 xz yz x2-y2 xy, ↓ xz x2-y2 xy  0.5079                    0.00      V |m| 0.01 to 0.78 Mn +3.21 Pd +1.20,+1.12
↑ z2 xz yz x2-y2 xy, ↓ z2 xz yz     0.5155                    0.02      V |m| 0.01 to 0.78 Mn +3.21 Pd +1.20,+1.20
↑ z2 xz yz x2-y2 xy, ↓ xz yz xy     0.5156                    0.02      V |m| 0.01 to 0.78 Mn +3.21 Pd +1.20,+1.20
↑ z2 xz yz x2-y2 xy, ↓ z2 x2-y2 xy  0.8807                    0.02      F |m| 0.00 to 0.11 V |m| 0.00 to 0.78 Mn +3.21 Pd +1.25,+1.26

U-ramping in r²SCAN+U, polymorph S165
share of U  E (eV)        gap (eV)
0           -43640.14402  0.23
0.1         -43638.08284  0.43
0.2         -43636.04272  0.487
0.4         -43632.01999  0.606
0.6         -43628.06879  0.764
0.8         -43624.18602  0.951
1           -43620.37017  1.146

The routes to the ground state at that U, polymorph S165. Each is named for its start, which the run is free to leave. The fillings tried have the nominal charge's count of electrons, or one within an electron of it. Where none of them beat the state that the search began with, an element's lowest filling is that state's
route                          E (eV)        gap (eV)  moments (μB)
lowest of all                  -43620.3707   1.153     V -0.74,+0.00,+0.00 Mn +3.21 Pd -0.00,-0.00
each element's lowest filling  -43620.37018  1.145     V +0.78,+0.01,+0.00 Mn +3.21 Pd -0.00,-0.00
Our code's search              -43620.3707   1.153     V -0.74,+0.00,+0.00 Mn +3.21 Pd -0.00,-0.00
U-ramping                      -43620.37017  1.146     V +0.78,+0.01,+0.00 Mn +3.21 Pd -0.00,-0.00

Unlike fillings after relaxation of the cell and atoms in r²SCAN+U+D4, polymorph S165. The spin orders are calculated on filling 1
state      atoms  volume (Å³ an atom)  space group  E (eV)        gap (eV)  moments (μB)
filling 1  27     13.876               P1           -43621.75472  1.361     V +0.79,+0.00,+0.00 Mn +3.25 Pd -0.00,-0.00
filling 2  27     13.644               P1           -43622.96374  2.098     F |m| 0.00 to 0.10 V +0.79,-0.78,+0.02 Mn +3.27 Pd +1.45,+0.69

The same in HSE06+D4, polymorph S165
state      E (eV)        gap (eV)  moments (μB)
filling 2  -43561.32336  1.857     F |m| 0.00 to 0.11 V +0.76,-0.74,+0.01 Mn +3.20 Pd +1.44,+0.64
filling 1  -43561.35932  1.28      V +0.76,+0.00,+0.00 Mn +3.18 Pd -0.00,-0.00

The primitive cell to which the supercells and wavevectors below refer, and its spins, polymorph S165
a =   4.9267  -0.0004  -0.0060  (Å; length 4.927)
b =  -0.0855   5.3272  -0.0103  (Å; length 5.328)
c =  -0.6896  -2.0927  14.2800  (Å; length 14.449)
element  fractional position   moment (μB)
V        0.2573 0.0976 0.5179  +0.79
Mn       0.7720 0.5991 0.5268  +3.25

The order that is called the lowest from here on, polymorph S165
uddu in 100/011/002

Our DFT code, HSE06, polymorph S165, the lowest order, run in supercell 100/011/002
Crystal: 54 atoms, lattice volume = 749.313 Å³
Magnetization: 0.0000 μB (237.0000 up, 237.0000 down)
Absolute magnetization: 10.4466 μB (∫|ρ↑−ρ↓|, with the PAW one-centre terms)
E sigma→0 (E₀):  -87117.700246 eV

Our DFT code, HSE06, polymorph S165, a rival (uu in 100/010/001), run in supercell 100/011/002
Crystal: 54 atoms, lattice volume = 749.313 Å³
Magnetization: 10.0000 μB (242.0000 up, 232.0000 down)
Absolute magnetization: 10.5865 μB (∫|ρ↑−ρ↓|, with the PAW one-centre terms)
E sigma→0 (E₀):  -87117.686030 eV

That rival above the lowest order, polymorph S165. It is the closest among the orders that fit one supercell with the lowest, kept their moments before the hybrid and differ from it in the fitted pairs' alignments. The hybrid's difference is rounded to a hundredth of a meV
functional  meV a primitive cell
r²SCAN+U    0.080
HSE06       7.110
other orders that lie below that rival in r²SCAN+U and weren't run in HSE06: 1, the nearest within 0.026 meV of the lowest

No Monte Carlo for polymorph S165, as the fit doesn't determine the couplings: it misses an order that is left out by over two fifths of the rms energy
range of the orders' energies, a spin, over k_B (K): 15

The lowest order after its own relaxation in r²SCAN+U+D4, polymorph S165. A supercell has its own k-mesh, so this energy doesn't compare with the primitive cell's
state         atoms  volume (Å³ an atom)  space group  E (eV)        gap (eV)  moments (μB)
lowest order  54     13.859               P1           -87243.51062  1.373     V +0.77,-0.00,-0.00,-0.77,+0.00,+0.00 Mn -3.25,+3.25 Pd +0.00,-0.00,+0.00,-0.00



Our DFT code, the lowest of the runs with spin–orbit coupling, polymorph S165. Fully relativistic potentials give this energy a zero of its own.
r²SCAN+U gives a shell that isn't half full too little orbital moment, in an f shell by several times, so its orbital and total moments here are unreliable
Magnetization: |M| = 0.0000 μB,  M = (+0.0000, +0.0000, -0.0000) μB
E sigma→0 (E₀):  -87202.667043 eV
--- Hubbard shell moments (per corrected site; Tr N in electrons; μ in μ_B) ---
  shell 0 (V): Tr N=2.7445  μ_S=(+0.2007, +0.9957, +0.1930)  μ_L=(-0.0026, -0.0210, +0.0005)  μ=(+0.1981, +0.9747, +0.1935)
  shell 1 (V): Tr N=2.7376  μ_S=(-0.0006, -0.0031, -0.0006)  μ_L=(-0.0000, +0.0001, +0.0001)  μ=(-0.0006, -0.0031, -0.0006)
  shell 2 (V): Tr N=2.7582  μ_S=(-0.0001, -0.0003, -0.0001)  μ_L=(+0.0000, +0.0000, +0.0000)  μ=(-0.0000, -0.0003, -0.0000)
  shell 3 (Mn): Tr N=4.7897  μ_S=(-0.7591, -3.7645, -0.7302)  μ_L=(+0.0043, +0.0198, +0.0046)  μ=(-0.7548, -3.7447, -0.7256)
  shell 4 (Pd): Tr N=8.5084  μ_S=(+0.0000, +0.0001, +0.0000)  μ_L=(+0.0001, +0.0001, +0.0001)  μ=(+0.0001, +0.0002, +0.0001)
  (the other shells' lines are left out)

Our DFT code, high-frequency dielectric tensor by linear response in HSE06, polymorph S165, and the hybrid's share of exact exchange
  2.745   -0.067    0.068
 -0.067    2.722   -0.030
  0.068   -0.030    2.592
3 / trace = 3 / 8.059 = 0.372

### Limits

An order is the lowest only among the collinear ones that were tried, and on the one state of the open shells that they started from. Any temperature is for classical spins with fitted couplings. For an open f shell that isn't half filled, those leave out the shell's large anisotropy, and the temperature is no prediction.

## Charges and bonding of MnV3Pd2F21 in polymorph S165

It is one ordered structure, in space group P1.

Bader's analysis divides space at the surfaces across which the electron density has no gradient, so that each nucleus has a basin. The basins were found in the density of all electrons, rebuilt from the projector-augmented waves, with the weights of Yu and Trinkle in critic2. The smooth valence density was then added up in them, since a grid can't resolve the cusps at the nuclei.

The cell has 27 atoms, and these vectors in Å, which fix the axes x, y and z and all fractional coordinates: a₁ = (4.8724, 0.0223, -0.0537); a₂ = (-0.0598, 5.2668, 0.0408); a₃ = (-0.8304, -1.9382, 14.0282). The density is that of r²SCAN+rVV10 in VASP at 600 eV, on a 5×5×2 mesh of k-points, and is tabulated on a grid of 90×90×240 points. A Hubbard U − J of 2.5 eV on the d shell of V, 2.5 eV on the d shell of Mn and 2.5 eV on the d shell of Pd is added, as calculated in VASP for this composition, chosen within the range tried to match half of HSE06's gap, and the structure is kept as it was relaxed, without a U and with the relaxation's own spins. The spins are in the lowest collinear order that was found for a cell of 27 atoms, with all parallel.

```
       N       E                     dE             d eps       ncg     rms          rms(c)
DAV:   1     0.679682312612E+04    0.67968E+04   -0.11862E+05 17510   0.219E+03
DAV:   2     0.115663117046E+04   -0.56402E+04   -0.54062E+04 21010   0.122E+03
DAV:   3    -0.140893873167E+03   -0.12975E+04   -0.12105E+04 29250   0.608E+02
DAV:   4    -0.350378482508E+03   -0.20948E+03   -0.19766E+03 31200   0.320E+02
DAV:   5    -0.375533889689E+03   -0.25155E+02   -0.24026E+02 31190   0.101E+02
DAV:   6    -0.379711944868E+03   -0.41781E+01   -0.39415E+01 31200   0.407E+01    0.588E+01
DAV:   7    -0.233867479942E+03    0.14584E+03   -0.60987E+01 27270   0.941E+01    0.401E+01
DAV:   8    -0.225183600964E+03    0.86839E+01   -0.56193E+01 29640   0.482E+01    0.313E+01
DAV:   9    -0.223618601065E+03    0.15650E+01   -0.23127E+01 30170   0.451E+01    0.261E+01
DAV:  10    -0.223901443446E+03   -0.28284E+00   -0.24252E+00 30180   0.187E+01    0.244E+01
DAV:  11    -0.224287039242E+03   -0.38560E+00   -0.93993E-01 30360   0.125E+01    0.158E+01
DAV:  12    -0.224423843117E+03   -0.13680E+00   -0.18586E+00 30260   0.188E+01    0.396E+00
DAV:  13    -0.224565722121E+03   -0.14188E+00   -0.47454E-01 30120   0.108E+01    0.233E+00
DAV:  14    -0.224539210037E+03    0.26512E-01   -0.15015E-01 29830   0.726E+00    0.131E+00
DAV:  15    -0.224542358472E+03   -0.31484E-02   -0.33023E-02 30570   0.154E+00    0.702E-01
DAV:  16    -0.224538748669E+03    0.36098E-02   -0.12492E-02 29190   0.196E+00    0.465E-01
DAV:  17    -0.224536495452E+03    0.22532E-02   -0.67784E-03 29970   0.130E+00    0.230E-01
DAV:  18    -0.224535554718E+03    0.94073E-03   -0.28571E-03 30840   0.599E-01    0.189E-01
DAV:  19    -0.224534735532E+03    0.81919E-03   -0.10224E-03 30540   0.517E-01    0.145E-01
DAV:  20    -0.224534067479E+03    0.66805E-03   -0.11793E-03 30060   0.563E-01    0.117E-01
DAV:  21    -0.224533731835E+03    0.33564E-03   -0.85920E-04 29440   0.502E-01    0.797E-02
DAV:  22    -0.224533657979E+03    0.73856E-04   -0.77100E-04 30690   0.358E-01    0.837E-02
DAV:  23    -0.224533719313E+03   -0.61334E-04   -0.43656E-04 29140   0.174E-01    0.573E-02
DAV:  24    -0.224533766926E+03   -0.47613E-04   -0.79073E-05 18620   0.244E-01    0.459E-02
DAV:  25    -0.224533863377E+03   -0.96451E-04   -0.30331E-04 29440   0.174E-01    0.369E-02
DAV:  26    -0.224533901603E+03   -0.38226E-04   -0.92872E-05 25690   0.784E-02    0.316E-02
DAV:  27    -0.224533930781E+03   -0.29178E-04   -0.17189E-05 12480   0.436E-02    0.288E-02
DAV:  28    -0.224534038658E+03   -0.10788E-03   -0.20881E-04 18650   0.119E-01    0.265E-02
DAV:  29    -0.224534017001E+03    0.21656E-04   -0.61698E-05 21710   0.686E-02    0.273E-02
DAV:  30    -0.224534028340E+03   -0.11339E-04   -0.67389E-06 10600   0.305E-02    0.283E-02
DAV:  31    -0.224533977947E+03    0.50393E-04   -0.24626E-05 12590   0.579E-02    0.273E-02
DAV:  32    -0.224533992454E+03   -0.14507E-04   -0.42861E-06  9530   0.279E-02    0.273E-02
DAV:  33    -0.224534005102E+03   -0.12647E-04   -0.33354E-06  9380   0.223E-02    0.273E-02
DAV:  34    -0.224534054338E+03   -0.49236E-04   -0.27006E-05 12540   0.396E-02    0.297E-02
DAV:  35    -0.224534004367E+03    0.49971E-04   -0.26697E-05 14240   0.741E-02    0.293E-02
DAV:  36    -0.224533850238E+03    0.15413E-03   -0.28594E-04 19930   0.110E-01    0.272E-02
DAV:  37    -0.224533828848E+03    0.21390E-04   -0.16701E-04 24600   0.664E-02    0.260E-02
DAV:  38    -0.224533865738E+03   -0.36889E-04   -0.68286E-05 19710   0.769E-02    0.225E-02
DAV:  39    -0.224533649463E+03    0.21627E-03   -0.12957E-03 28680   0.247E-01    0.191E-02
DAV:  40    -0.224533745521E+03   -0.96058E-04   -0.33796E-04 23740   0.732E-02    0.168E-02
DAV:  41    -0.224533750093E+03   -0.45722E-05   -0.22647E-05 15180   0.266E-02
   1 F= -.22453375E+03 E0= -.22453375E+03  d E =-.191033E-38  mag=     4.9998
```

This is critic2's table, with the atoms in order of atomic number. Volumes are in bohr³, each of 0.14818 Å³. The last column has the valence electrons in each basin, and the columns cp, ncp and mult, which label the sites, aren't used. Nor are Pop and Lap, the sums of the whole density and its Laplacian, which the cusps spoil.

```
* Integrated atomic properties
# Integrable properties 1 to 4
# Id   cp   ncp   Name  Z   mult     Volume            Pop             Lap          electrons
  1    1    1      F    9   --   9.50303155E+01  9.59332195E+00  4.89834484E-01  7.59268669E+00
  2    2    2      F    9   --   8.64063369E+01  9.53580093E+00 -4.55677652E-01  7.58279612E+00
  3    3    3      F    9   --   9.87162590E+01  9.54089299E+00 -7.89056148E-02  7.56506597E+00
  4    4    4      F    9   --   1.01731447E+02  9.49642114E+00  5.21203131E-03  7.51954424E+00
  5    5    5      F    9   --   1.05668463E+02  9.59333859E+00  3.07319601E-01  7.50712434E+00
  6    6    6      F    9   --   1.01094963E+02  9.47063181E+00 -4.11039281E-02  7.50933094E+00
  7    7    7      F    9   --   1.04481102E+02  9.58943284E+00  3.52141867E-02  7.58913130E+00
  8    8    8      F    9   --   1.17879309E+02  9.47649977E+00 -2.06429535E-01  7.50078855E+00
  9    9    9      F    9   --   9.28615459E+01  9.70848925E+00  5.85201790E-02  7.69503864E+00
  10   10   10     F    9   --   8.82461772E+01  9.67297890E+00 -3.81485750E-02  7.68486847E+00
  11   11   11     F    9   --   1.08172860E+02  9.50816658E+00 -5.23325130E-02  7.51408482E+00
  12   12   12     F    9   --   1.21113826E+02  9.51120932E+00  3.00848653E-01  7.52671247E+00
  13   13   13     F    9   --   9.34067193E+01  9.71824094E+00  2.03589170E-01  7.69883865E+00
  14   14   14     F    9   --   8.89595317E+01  9.71032170E+00 -5.24435615E-03  7.68444782E+00
  15   15   15     F    9   --   1.06238760E+02  9.54695875E+00  1.18211500E-01  7.51901547E+00
  16   16   16     F    9   --   9.55401862E+01  9.59090572E+00 -9.67560218E-02  7.57055511E+00
  17   17   17     F    9   --   1.05632333E+02  9.51245539E+00 -1.90797225E-01  7.48352081E+00
  18   18   18     F    9   --   8.19615024E+01  9.65115047E+00 -6.64369123E-02  7.69047562E+00
  19   19   19     F    9   --   8.68134478E+01  9.64743424E+00  9.73431841E-02  7.68621961E+00
  20   20   20     F    9   --   8.62098438E+01  9.61159215E+00  8.00480280E-01  7.58793035E+00
  21   21   21     F    9   --   7.70336991E+01  9.66357249E+00 -6.75156190E-01  7.63604923E+00
  22   22   22     V    23  --   4.36805789E+01  2.00411766E+01 -4.85295403E-03  1.05262815E+01
  23   23   23     V    23  --   4.00593438E+01  2.07628895E+01 -2.53195320E-01  1.03684725E+01
  24   24   24     V    23  --   4.17928157E+01  2.07449179E+01 -9.04639217E-02  1.03853828E+01
  25   25   25     Mn   25  --   4.95278308E+01  2.23051608E+01 -4.42120777E-02  1.29256597E+01
  26   26   26     Pd   46  --   1.09643365E+02  5.31851964E+01 -1.00693190E-01  1.67373369E+01
  27   27   27     Pd   46  --   1.02546877E+02  4.30765227E+01 -1.61672825E-02  1.67126415E+01
------------------------------------------------------------------------------------------------
  Sum                            2.43044944E+03  3.81465680E+02 -7.39225695E-12  2.37000000E+02
```

critic2 took 5.0 s, reading the grids included, with 16 threads (Intel(R) Xeon(R) Processor).

The basins hold 237.000 of the cell's 237 valence electrons, and fill 360.16 of its 360.16 Å³. An atom's charge is the valence count that the calculation gives it, less the electrons N in its basin. Its radius is that of a sphere of the basin's volume.

The moments are sums of VASP's spin density in soft-edged spheres round the atoms, as large as can be without overlapping (radii V 0.76 Å, Mn 0.78 Å). They miss the spin between the spheres, so they can lie below VASP's projected moments.

| Site | Atoms | Fractional position | Valence | N | Charge (e) | Volume (Å³) | Radius (Å) | Moment in a sphere (μB) |
| --- | --- | --- | --- | --- | --- | --- | --- | --- |
| Mn | 1 | 0.770 0.598 0.527 | 15 | 12.926 | +2.074 | 7.34 | 1.21 | +3.16 |
| V1 | 1 | 0.254 0.097 0.519 | 13 | 10.526 | +2.474 | 6.47 | 1.16 | +0.77 |
| V2 | 1 | 0.576 0.391 0.755 | 13 | 10.368 | +2.632 | 5.94 | 1.12 | +0.01 |
| V3 | 1 | 0.446 0.419 0.217 | 13 | 10.385 | +2.615 | 6.19 | 1.14 | 0.00 |
| Pd1 | 1 | 0.402 0.944 0.004 | 18 | 16.737 | +1.263 | 16.25 | 1.57 | 0.00 |
| Pd2 | 1 | 0.909 0.449 0.006 | 18 | 16.713 | +1.287 | 15.20 | 1.54 | 0.00 |
| F1 | 1 | 0.062 0.113 0.959 | 7 | 7.593 | -0.593 | 14.08 | 1.50 | 0.00 |
| F2 | 1 | 0.748 0.784 0.048 | 7 | 7.583 | -0.583 | 12.80 | 1.45 | 0.00 |
| F3 | 1 | 0.176 0.218 0.161 | 7 | 7.565 | -0.565 | 14.63 | 1.52 | 0.00 |
| F4 | 1 | 0.760 0.573 0.216 | 7 | 7.519 | -0.519 | 15.07 | 1.53 | 0.00 |
| F5 | 1 | 0.466 0.199 0.834 | 7 | 7.507 | -0.507 | 15.66 | 1.55 | 0.00 |
| F6 | 1 | 0.737 0.616 0.840 | 7 | 7.509 | -0.509 | 14.98 | 1.53 | 0.00 |
| F7 | 1 | 0.854 0.607 0.412 | 7 | 7.589 | -0.589 | 15.48 | 1.55 | +0.01 |
| F8 | 1 | 0.117 0.086 0.405 | 7 | 7.501 | -0.501 | 17.47 | 1.61 | -0.05 |
| F9 | 1 | 0.683 0.590 0.654 | 7 | 7.695 | -0.695 | 13.76 | 1.49 | +0.01 |
| F10 | 1 | 0.416 0.147 0.649 | 7 | 7.685 | -0.685 | 13.08 | 1.46 | -0.01 |
| F11 | 1 | 0.278 0.564 0.744 | 7 | 7.514 | -0.514 | 16.03 | 1.56 | 0.00 |
| F12 | 1 | 0.618 0.143 0.239 | 7 | 7.527 | -0.527 | 17.95 | 1.62 | 0.00 |
| F13 | 1 | 0.578 0.257 0.490 | 7 | 7.699 | -0.699 | 13.84 | 1.49 | +0.04 |
| F14 | 1 | 0.966 0.936 0.568 | 7 | 7.684 | -0.684 | 13.18 | 1.47 | +0.03 |
| F15 | 1 | 0.874 0.223 0.733 | 7 | 7.519 | -0.519 | 15.74 | 1.55 | 0.00 |
| F16 | 1 | 0.298 0.655 0.153 | 7 | 7.571 | -0.571 | 14.16 | 1.50 | 0.00 |
| F17 | 1 | 0.334 0.518 0.325 | 7 | 7.484 | -0.484 | 15.65 | 1.55 | 0.00 |
| F18 | 1 | 0.106 0.416 0.557 | 7 | 7.691 | -0.691 | 12.15 | 1.43 | +0.04 |
| F19 | 1 | 0.427 0.784 0.505 | 7 | 7.686 | -0.686 | 12.86 | 1.45 | +0.03 |
| F20 | 1 | 0.225 0.611 0.953 | 7 | 7.588 | -0.588 | 12.78 | 1.45 | 0.00 |
| F21 | 1 | 0.587 0.281 0.058 | 7 | 7.636 | -0.636 | 11.42 | 1.40 | 0.00 |

For an error bar the charges were found again in r²SCAN+U with lighter settings: 500 eV, a 2×2×1 mesh, a grid of 72×80×200 points and no rVV10.

```
* Integrated atomic properties
# Integrable properties 1 to 4
# Id   cp   ncp   Name  Z   mult     Volume            Pop             Lap          electrons
  1    1    1      F    9   --   9.51005124E+01  9.57477333E+00  2.66953572E-01  7.59555074E+00
  2    2    2      F    9   --   8.64242763E+01  9.55749480E+00 -1.68860556E-01  7.58497709E+00
  3    3    3      F    9   --   9.82840062E+01  9.51427461E+00  4.50434801E-03  7.56142708E+00
  4    4    4      F    9   --   1.01460319E+02  9.50755965E+00 -1.97896329E-01  7.51573566E+00
  5    5    5      F    9   --   1.05614621E+02  9.49160431E+00  5.09714728E-02  7.50403995E+00
  6    6    6      F    9   --   1.01128655E+02  9.64986735E+00  3.54583239E-02  7.50517064E+00
  7    7    7      F    9   --   1.04230258E+02  9.49538061E+00  1.41882693E-01  7.58595264E+00
  8    8    8      F    9   --   1.18394490E+02  9.51510445E+00 -3.28103895E-01  7.50082545E+00
  9    9    9      F    9   --   9.27849408E+01  9.71628597E+00 -1.09296969E-01  7.69400233E+00
  10   10   10     F    9   --   8.82168396E+01  9.75453212E+00  1.27797299E-01  7.68483754E+00
  11   11   11     F    9   --   1.08059896E+02  9.66236545E+00  1.36547683E-01  7.50973682E+00
  12   12   12     F    9   --   1.21442469E+02  9.45044885E+00  2.04421899E-01  7.52515258E+00
  13   13   13     F    9   --   9.33066065E+01  9.65799557E+00 -3.79392670E-02  7.69901906E+00
  14   14   14     F    9   --   8.91003113E+01  9.61588185E+00 -4.61961842E-02  7.68511069E+00
  15   15   15     F    9   --   1.06205947E+02  9.51162295E+00  2.01323728E-02  7.51456545E+00
  16   16   16     F    9   --   9.56910032E+01  9.47574797E+00 -5.50218806E-02  7.56883067E+00
  17   17   17     F    9   --   1.05283307E+02  9.50499312E+00  6.27811272E-02  7.47865992E+00
  18   18   18     F    9   --   8.20758392E+01  9.61373751E+00  9.26848248E-02  7.69204148E+00
  19   19   19     F    9   --   8.70569430E+01  9.70067154E+00 -1.11185263E-01  7.68795476E+00
  20   20   20     F    9   --   8.61951438E+01  9.57588182E+00 -2.10950479E-01  7.59091003E+00
  21   21   21     F    9   --   7.70536093E+01  9.57959481E+00  5.93374199E-02  7.63879618E+00
  22   22   22     V    23  --   4.37214629E+01  1.99471874E+01 -1.00070457E-02  1.05343534E+01
  23   23   23     V    23  --   4.01520394E+01  1.97423988E+01  5.74506518E-02  1.03769776E+01
  24   24   24     V    23  --   4.19026228E+01  1.95803825E+01  3.32547208E-02  1.03980845E+01
  25   25   25     Mn   25  --   4.96485382E+01  2.17758688E+01  6.60202479E-02  1.29293693E+01
  26   26   26     Pd   46  --   1.09562376E+02  4.33609440E+01 -7.64457514E-02  1.67309412E+01
  27   27   27     Pd   46  --   1.02352407E+02  4.31682529E+01 -8.29503566E-03  1.67069776E+01
------------------------------------------------------------------------------------------------
  Sum                            2.43044944E+03  3.68700853E+02 -1.09171543E-11  2.37000000E+02
```

critic2 took 5.5 s, reading the grids included, with 16 threads (AMD EPYC).

Then they were found with those settings in the hybrid HSE06, with no U.

```
       N       E                     dE             d eps       ncg     rms          rms(c)
DAV:   1    -0.193939485769E+03   -0.19394E+03   -0.30914E+00  3844   0.222E+01    0.308E+00
DAV:   2    -0.193949427228E+03   -0.99415E-02   -0.38064E-01  4148   0.734E+00    0.150E+00
DAV:   3    -0.193948184889E+03    0.12423E-02   -0.62682E-02  4232   0.292E+00    0.144E+00
DAV:   4    -0.193944862712E+03    0.33222E-02   -0.17123E-02  3820   0.140E+00    0.105E+00
DAV:   5    -0.193945103981E+03   -0.24127E-03   -0.58557E-03  2936   0.701E-01    0.809E-01
DAV:   6    -0.193945098447E+03    0.55340E-05   -0.13508E-03  1688   0.627E-01    0.614E-01
DAV:   7    -0.193945355729E+03   -0.25728E-03   -0.11492E-03  1500   0.447E-01    0.471E-01
DAV:   8    -0.193945634938E+03   -0.27921E-03   -0.94086E-04  1440   0.451E-01    0.361E-01
DAV:   9    -0.193945924162E+03   -0.28922E-03   -0.95426E-04  1464   0.393E-01    0.281E-01
DAV:  10    -0.193946194946E+03   -0.27078E-03   -0.77577E-04  1436   0.416E-01    0.222E-01
DAV:  11    -0.193946443395E+03   -0.24845E-03   -0.74812E-04  1420   0.377E-01    0.178E-01
DAV:  12    -0.193946682937E+03   -0.23954E-03   -0.83563E-04  1412   0.374E-01    0.147E-01
DAV:  13    -0.193946898967E+03   -0.21603E-03   -0.67393E-04  1340   0.342E-01    0.123E-01
DAV:  14    -0.193947083433E+03   -0.18447E-03   -0.48511E-04  1264   0.331E-01
   1 F= -.19394708E+03 E0= -.19394708E+03  d E =-.374135E-15  mag=     5.0000
```

```
* Integrated atomic properties
# Integrable properties 1 to 4
# Id   cp   ncp   Name  Z   mult     Volume            Pop             Lap          electrons
  1    1    1      F    9   --   9.50301633E+01  9.58187774E+00  2.63870375E-01  7.60411074E+00
  2    2    2      F    9   --   8.63374559E+01  9.56409418E+00 -1.77535659E-01  7.59277466E+00
  3    3    3      F    9   --   9.82183846E+01  9.51833622E+00  7.92269296E-03  7.56487464E+00
  4    4    4      F    9   --   1.01433268E+02  9.51240136E+00 -1.97204984E-01  7.51980200E+00
  5    5    5      F    9   --   1.05461436E+02  9.48931286E+00  3.94340963E-02  7.50423300E+00
  6    6    6      F    9   --   1.00998986E+02  9.64695868E+00  4.54023252E-02  7.50545787E+00
  7    7    7      F    9   --   1.04070220E+02  9.49795370E+00  1.37655366E-01  7.58808658E+00
  8    8    8      F    9   --   1.18393712E+02  9.51770680E+00 -3.27433266E-01  7.50100678E+00
  9    9    9      F    9   --   9.27146776E+01  9.72319569E+00 -1.18551992E-01  7.70139391E+00
  10   10   10     F    9   --   8.81726151E+01  9.76172582E+00  1.11090537E-01  7.69201852E+00
  11   11   11     F    9   --   1.08249742E+02  9.66565785E+00  1.53132733E-01  7.51397446E+00
  12   12   12     F    9   --   1.21740220E+02  9.45750585E+00  2.16696486E-01  7.53092797E+00
  13   13   13     F    9   --   9.32458649E+01  9.66155354E+00 -3.35532865E-02  7.70209954E+00
  14   14   14     F    9   --   8.89599486E+01  9.61948168E+00 -4.58300524E-02  7.68848891E+00
  15   15   15     F    9   --   1.06342525E+02  9.51518425E+00  2.45524097E-02  7.51901196E+00
  16   16   16     F    9   --   9.55613320E+01  9.47979972E+00 -5.51167897E-02  7.57228725E+00
  17   17   17     F    9   --   1.05409018E+02  9.51294277E+00  6.38391854E-02  7.48505908E+00
  18   18   18     F    9   --   8.19715616E+01  9.61677077E+00  8.91158087E-02  7.69421800E+00
  19   19   19     F    9   --   8.68729232E+01  9.70375464E+00 -1.15570385E-01  7.68969712E+00
  20   20   20     F    9   --   8.61315116E+01  9.58361523E+00 -2.12720696E-01  7.59986111E+00
  21   21   21     F    9   --   7.69520634E+01  9.58699964E+00  5.75113648E-02  7.64689810E+00
  22   22   22     V    23  --   4.37120154E+01  1.99398811E+01 -9.89100302E-03  1.05132719E+01
  23   23   23     V    23  --   4.01149692E+01  1.97087711E+01  5.25179074E-02  1.03481480E+01
  24   24   24     V    23  --   4.18186450E+01  1.95536540E+01  3.44560177E-02  1.03717117E+01
  25   25   25     Mn   25  --   4.96536056E+01  2.17637362E+01  7.11488235E-02  1.29168974E+01
  26   26   26     Pd   46  --   1.10066955E+02  4.33637335E+01 -6.71551615E-02  1.67257535E+01
  27   27   27     Pd   46  --   1.02815621E+02  4.31543808E+01 -7.78285347E-03  1.67079357E+01
------------------------------------------------------------------------------------------------
  Sum                            2.43044944E+03  3.68700986E+02 -5.41508158E-12  2.37000000E+02
```

The error bar is the root of the sum of the squares of the two changes in each element's mean. It covers the settings and the choice between these two functionals, and not the choice of how to divide space.

| Element | First run (e) | Lighter settings (e) | HSE06 (e) | ± |
| --- | --- | --- | --- | --- |
| Mn | +2.074 | +2.071 | +2.083 | 0.013 |
| V | +2.573 | +2.563 | +2.589 | 0.027 |
| Pd | +1.275 | +1.281 | +1.283 | 0.006 |
| F | -0.588 | -0.587 | -0.591 | 0.005 |

Hirshfeld's rule divides space otherwise. It shares the density at each point among the atoms in proportion to their free, neutral densities, and usually gives smaller charges. Here it was applied to the smooth valence density of the first run.

```
* Integrated atomic properties
# Integrable properties 1 to 4
# Id   cp   ncp   Name  Z   mult     Volume            Pop             Lap          electrons
  1    1    1      F    9   --   7.45534712E+01  9.26144090E+00 -1.33662186E+00  7.25983526E+00
  2    2    2      F    9   --   6.94898928E+01  9.20004717E+00 -1.35323205E+00  7.24604275E+00
  3    3    3      F    9   --   7.52054172E+01  9.17254727E+00 -1.50371765E+00  7.19739589E+00
  4    4    4      F    9   --   7.82433425E+01  9.13905695E+00 -1.45181867E+00  7.16291010E+00
  5    5    5      F    9   --   7.97439006E+01  9.23276364E+00 -1.47722692E+00  7.14722546E+00
  6    6    6      F    9   --   7.79267242E+01  9.10966627E+00 -1.48618677E+00  7.14903046E+00
  7    7    7      F    9   --   7.60017059E+01  9.19453183E+00 -1.54283267E+00  7.19707097E+00
  8    8    8      F    9   --   8.64536215E+01  9.09683638E+00 -1.53661597E+00  7.12180644E+00
  9    9    9      F    9   --   6.35182551E+01  9.18813713E+00 -2.14032130E+00  7.17667466E+00
  10   10   10     F    9   --   6.23041241E+01  9.16803082E+00 -2.13195511E+00  7.18086282E+00
  11   11   11     F    9   --   8.11118691E+01  9.14698497E+00 -1.46870823E+00  7.15361670E+00
  12   12   12     F    9   --   8.90290563E+01  9.15399144E+00 -1.43576702E+00  7.17021901E+00
  13   13   13     F    9   --   6.26690739E+01  9.19455740E+00 -2.15004690E+00  7.17671295E+00
  14   14   14     F    9   --   6.18091784E+01  9.19795909E+00 -2.10319954E+00  7.17363449E+00
  15   15   15     F    9   --   7.89149834E+01  9.18106220E+00 -1.49549146E+00  7.15383264E+00
  16   16   16     F    9   --   7.24892873E+01  9.22257576E+00 -1.51328163E+00  7.20290297E+00
  17   17   17     F    9   --   7.65946026E+01  9.13707018E+00 -1.53123518E+00  7.10892205E+00
  18   18   18     F    9   --   5.75258852E+01  9.12839361E+00 -2.15034542E+00  7.16950772E+00
  19   19   19     F    9   --   5.95232805E+01  9.12559274E+00 -2.14932188E+00  7.16611246E+00
  20   20   20     F    9   --   6.81701277E+01  9.27047951E+00 -1.39008701E+00  7.24586792E+00
  21   21   21     F    9   --   5.91780956E+01  9.24828353E+00 -1.73453320E+00  7.22011658E+00
  22   22   22     V    23  --   1.52585095E+02  2.18734948E+01  7.54469626E+00  1.23555143E+01
  23   23   23     V    23  --   1.70434736E+02  2.27021029E+01  7.91627225E+00  1.23039018E+01
  24   24   24     V    23  --   1.80471973E+02  2.26748144E+01  7.83951101E+00  1.23112054E+01
  25   25   25     Mn   25  --   1.37314331E+02  2.38540993E+01  6.26830460E+00  1.44654548E+01
  26   26   26     Pd   46  --   1.44133217E+02  5.38491118E+01  2.75685435E+00  1.74033138E+01
  27   27   27     Pd   46  --   1.35054193E+02  4.37420480E+01  2.75690798E+00  1.73803098E+01
------------------------------------------------------------------------------------------------
  Sum                            2.43044944E+03  3.81465680E+02  1.55173208E-10  2.37000000E+02
```

critic2 took 7.4 s, reading the grids included, with 16 threads (Intel(R) Xeon(R) Processor).

| Element | Valence | Mean N | Hirshfeld charge (e) | Bader charge (e) |
| --- | --- | --- | --- | --- |
| Mn | 15 | 14.466 | +0.534 | +2.074 |
| V | 13 | 12.324 | +0.676 | +2.573 |
| Pd | 18 | 17.392 | +0.608 | +1.275 |
| F | 7 | 7.180 | -0.180 | -0.588 |

The nominal charges are oxidation states that were assumed with the composition, and not calculated, so they need not be this structure's. Against them the mean Bader charges are Mn +2.07 for +2 (104%), V +2.57 for +5 (51%), Pd +1.28 for +2 (64%) and F -0.59 for -1 (59%).

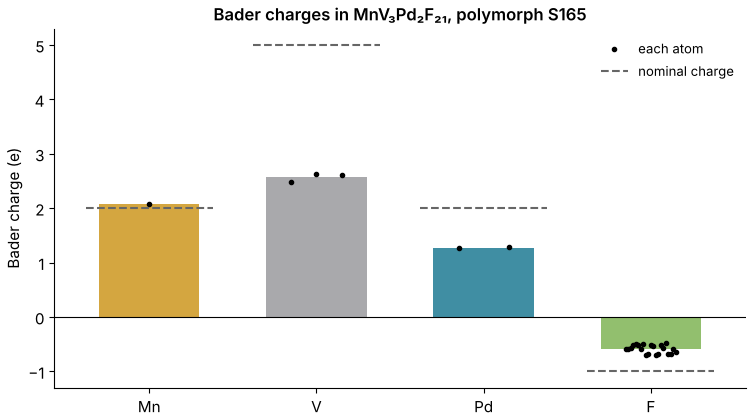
The Bader charge of each atom (dots) and each element's mean (bars), with the assumed nominal charges (dashed).

Neighbours are pairs with no third atom in the sphere that they span, and within 1.2 times either atom's nearest distance, with each distance scaled by the two covalent radii. A contact with under a fifth of the density of the densest one between the same elements is left out, as is one whose line dips twice. Along each pair's straight line the density of all electrons was interpolated, and its least value found. That lies close to the bond critical point of an unbent bond. It is low where closed shells touch, and higher where electrons are shared. Its place divides the distance into two radii.

| Pair | Distance (Å) | In the cell | Least density (e/Å³) | First radius (Å) | Second radius (Å) |
| --- | --- | --- | --- | --- | --- |
| V3–F17 | 1.684 | 1 | 1.342 | 0.86 | 0.83 |
| V1–F8 | 1.692 | 1 | 1.300 | 0.86 | 0.83 |
| V2–F5 | 1.714 | 1 | 1.236 | 0.87 | 0.84 |
| V2–F6 | 1.719 | 1 | 1.215 | 0.88 | 0.84 |
| V3–F4 | 1.728 | 1 | 1.197 | 0.88 | 0.85 |
| V2–F11 | 1.730 | 1 | 1.184 | 0.88 | 0.85 |
| V2–F15 | 1.731 | 1 | 1.182 | 0.88 | 0.85 |
| V3–F12 | 1.735 | 1 | 1.171 | 0.88 | 0.85 |
| V3–F3 | 1.759 | 1 | 1.095 | 0.90 | 0.86 |
| V3–F16 | 1.761 | 1 | 1.085 | 0.90 | 0.86 |
| V1–F19 | 1.853 | 1 | 0.769 | 0.93 | 0.93 |
| V1–F14 | 1.859 | 1 | 0.767 | 0.93 | 0.93 |
| V1–F18 | 1.867 | 1 | 0.743 | 0.93 | 0.93 |
| V1–F13 | 1.874 | 1 | 0.733 | 0.94 | 0.94 |
| V1–F10 | 1.945 | 1 | 0.603 | 0.97 | 0.97 |
| V2–F10 | 1.965 | 1 | 0.579 | 0.98 | 0.98 |
| V2–F9 | 1.978 | 1 | 0.557 | 0.99 | 0.99 |
| Pd2–F2 | 1.972 | 1 | 0.682 | 1.03 | 0.95 |
| Pd1–F20 | 1.979 | 1 | 0.671 | 1.03 | 0.95 |
| Pd2–F1 | 1.982 | 1 | 0.664 | 1.03 | 0.95 |
| Pd1–F2 | 1.984 | 1 | 0.657 | 1.03 | 0.95 |
| Pd1–F1 | 1.993 | 1 | 0.641 | 1.04 | 0.96 |
| Pd2–F20 | 1.995 | 1 | 0.647 | 1.04 | 0.96 |
| Pd1–F21 | 2.019 | 1 | 0.592 | 1.03 | 0.99 |
| Pd2–F21 | 2.026 | 1 | 0.583 | 1.03 | 0.99 |
| Mn–F7 | 1.723 | 1 | 1.107 | 0.86 | 0.86 |
| Mn–F9 | 1.878 | 1 | 0.645 | 0.92 | 0.96 |
| Mn–F18 | 1.953 | 1 | 0.560 | 0.98 | 0.98 |
| Mn–F19 | 1.968 | 1 | 0.531 | 0.98 | 0.98 |
| Mn–F13 | 2.011 | 1 | 0.486 | 1.01 | 1.01 |
| Mn–F14 | 2.012 | 1 | 0.485 | 1.01 | 1.01 |

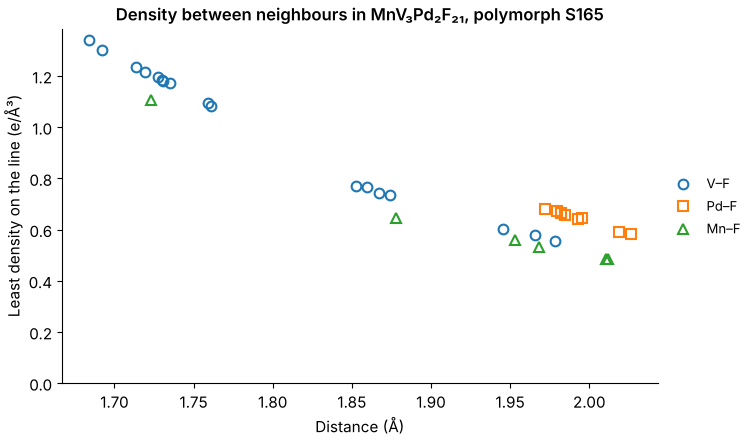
The least electron density on the straight line between each pair of neighbours, against their distance.

This is the density in e/Å³ along the densest contact of each pair of elements, against the share of the way from the first atom to the second.

| Share | V–F, 1.68 Å | Pd–F, 1.97 Å | Mn–F, 1.72 Å |
| --- | --- | --- | --- |
| 0.15 | 21.9 | 32.5 | 22 |
| 0.20 | 12.8 | 13.6 | 15.1 |
| 0.25 | 9.5 | 8.7 | 9.7 |
| 0.30 | 6.18 | 4.91 | 5.46 |
| 0.35 | 3.75 | 2.58 | 2.99 |
| 0.40 | 2.31 | 1.39 | 1.76 |
| 0.45 | 1.59 | 0.867 | 1.24 |
| 0.50 | 1.35 | 0.69 | 1.11 |
| 0.55 | 1.44 | 0.725 | 1.24 |
| 0.60 | 1.82 | 0.946 | 1.63 |
| 0.65 | 2.53 | 1.41 | 2.29 |
| 0.70 | 3.68 | 2.22 | 3.37 |
| 0.75 | 5.45 | 3.62 | 5.04 |
| 0.80 | 7.91 | 5.9 | 7.41 |
| 0.85 | 11.1 | 9.12 | 10.5 |

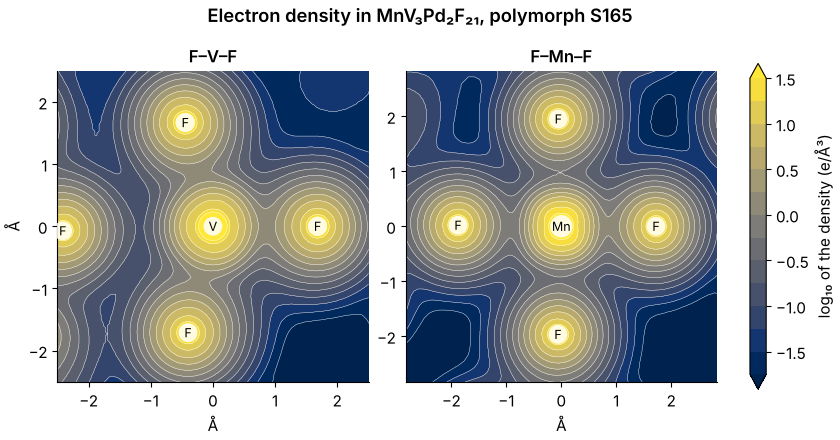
The density of all electrons in planes through F–V–F and F–Mn–F, with contours a quarter of a decade apart. Atoms within 0.35 Å of a plane are labelled.

The electron localisation function, ELF, is near 1 where electrons pair, 0.5 in a uniform gas, and near 0 between closed shells. It was found from the smooth valence orbitals, as the mean of the two spins', on a grid of 30×32×90 points, so it is only qualitative near a nucleus, and means nothing inside the cores. These are its values along the same lines.

| Share | V–F | Pd–F | Mn–F |
| --- | --- | --- | --- |
| 0.25 | 0.74 | 0.54 | 0.65 |
| 0.30 | 0.73 | 0.44 | 0.57 |
| 0.35 | 0.63 | 0.29 | 0.43 |
| 0.40 | 0.44 | 0.17 | 0.25 |
| 0.45 | 0.27 | 0.09 | 0.16 |
| 0.50 | 0.25 | 0.10 | 0.22 |
| 0.55 | 0.39 | 0.25 | 0.42 |
| 0.60 | 0.60 | 0.53 | 0.66 |
| 0.65 | 0.75 | 0.75 | 0.79 |
| 0.70 | 0.79 | 0.81 | 0.79 |
| 0.75 | 0.76 | 0.80 | 0.75 |

| Pair | Mean ELF where the density is least |
| --- | --- |
| V–F | 0.20 |
| Pd–F | 0.13 |
| Mn–F | 0.14 |

Its maxima above 0.6 that lie over 0.45 Å from every nucleus mark bonding pairs, lone pairs, or the closed outer shell of an anion or a cation. One this close to a heavy atom can lie inside its core. In a void with almost no density the function is unreliable. Those over 0.5 Å beyond the nearest atom's covalent radius aren't listed. This is the highest beside each site.

| Nearest site | ELF | Fractional position | Distance (Å) | Next nearest | Its distance (Å) |
| --- | --- | --- | --- | --- | --- |
| F20 | 0.87 | 0.300 0.531 0.956 | 0.56 | Pd2 | 2.15 |
| F2 | 0.87 | 0.833 0.844 0.044 | 0.53 | Pd2 | 2.12 |
| F1 | 0.87 | 0.067 0.125 0.922 | 0.53 | Pd2 | 2.14 |
| F21 | 0.87 | 0.500 0.344 0.044 | 0.58 | Pd1 | 2.15 |
| F14 | 0.86 | 0.900 0.000 0.589 | 0.54 | V1 | 2.14 |
| F13 | 0.86 | 0.633 0.188 0.467 | 0.55 | V1 | 2.11 |
| F9 | 0.86 | 0.600 0.656 0.656 | 0.54 | Mn | 2.04 |
| F19 | 0.86 | 0.333 0.719 0.500 | 0.56 | V1 | 2.02 |
| F11 | 0.86 | 0.233 0.594 0.711 | 0.54 | V2 | 2.09 |
| F15 | 0.86 | 0.933 0.219 0.700 | 0.57 | V2 | 2.12 |
| F18 | 0.86 | 0.200 0.469 0.567 | 0.53 | V1 | 2.01 |
| F7 | 0.86 | 0.800 0.688 0.400 | 0.54 | Mn | 1.94 |
| F10 | 0.86 | 0.467 0.062 0.656 | 0.52 | V2 | 2.13 |
| F4 | 0.86 | 0.767 0.656 0.200 | 0.52 | V3 | 2.04 |
| F3 | 0.85 | 0.200 0.125 0.167 | 0.52 | V3 | 1.98 |
| F12 | 0.85 | 0.733 0.156 0.244 | 0.56 | V3 | 2.03 |
| F6 | 0.85 | 0.667 0.688 0.856 | 0.55 | V2 | 2.00 |
| F8 | 0.85 | 0.100 0.156 0.378 | 0.57 | V1 | 2.14 |
| F16 | 0.85 | 0.200 0.625 0.133 | 0.55 | V3 | 2.04 |
| F5 | 0.85 | 0.367 0.188 0.844 | 0.52 | V2 | 2.08 |
| F17 | 0.85 | 0.333 0.469 0.356 | 0.54 | V3 | 2.06 |
| V1 | 0.83 | 0.333 0.062 0.500 | 0.50 | F19 | 1.55 |
| V3 | 0.83 | 0.500 0.406 0.189 | 0.49 | F4 | 1.53 |
| V2 | 0.81 | 0.533 0.312 0.733 | 0.52 | F10 | 1.47 |
| Pd1 | 0.76 | 0.433 0.844 0.000 | 0.55 | F20 | 1.63 |
| Pd2 | 0.75 | 0.867 0.344 0.000 | 0.59 | F1 | 1.62 |
| Mn | 0.73 | 0.767 0.531 0.544 | 0.45 | F9 | 1.62 |

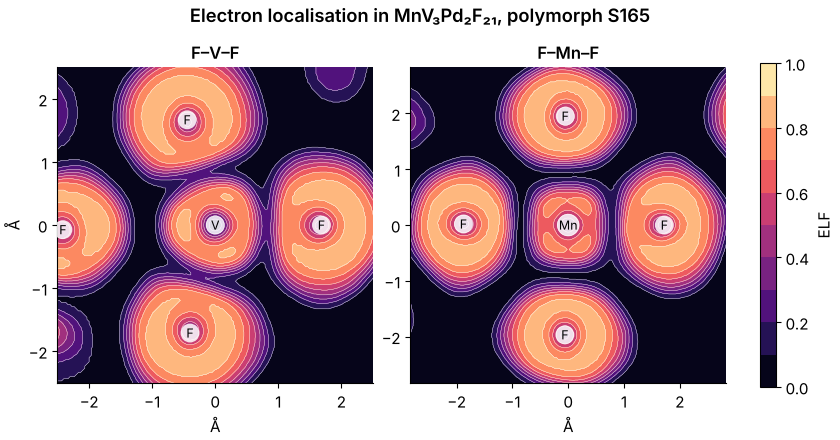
The electron localisation function of the valence electrons in planes through F–V–F and F–Mn–F. Atoms within 0.35 Å of a plane are labelled, and values inside their cores mean nothing. Any specks or ragged edges where the density is low are numerical noise.

VASP averages an electron's electrostatic energy in the smooth density over a small sphere round each nucleus. Between atoms of one element, a lower energy tends to bind the core electrons more tightly. It isn't a core level, which also feels exchange and correlation, and the true shape of the atom's own shells inside its sphere. So calculated core levels can split by more or less. These are VASP's values in eV, with the atoms in order of atomic number.

```
 average (electrostatic) potential at core
       1-120.8700       2-120.8543       3-121.2012       4-121.3220       5-122.4290
       6-122.4563       7-120.5287       8-122.1770       9-121.8109      10-121.9029
      11-121.8431      12-121.1927      13-121.6178      14-121.6823      15-121.8138
      16-121.1293      17-122.3158      18-121.7919      19-121.8733      20-120.9868
      21-121.4580      22-108.4146      23-110.1528      24-109.4424      25 -99.4267
      26-100.9589      27-101.1764
```

| Site | Energy at the core (eV) | Below the element's mean (eV) | Madelung potential of the Bader charges (V) | Of the nominal charges (V) |
| --- | --- | --- | --- | --- |
| Mn | -99.427 | 0.00 | -19.70 | -21.05 |
| V1 | -108.415 | -0.92 | -23.04 | -42.07 |
| V2 | -110.153 | +0.82 | -24.49 | -44.54 |
| V3 | -109.442 | +0.11 | -25.38 | -48.70 |
| Pd1 | -100.959 | -0.11 | -13.80 | -23.89 |
| Pd2 | -101.176 | +0.11 | -13.75 | -23.49 |
| F1 | -120.870 | -0.71 | +5.71 | +7.74 |
| F2 | -120.854 | -0.73 | +5.40 | +7.15 |
| F3 | -121.201 | -0.38 | +7.75 | +13.55 |
| F4 | -121.322 | -0.26 | +6.96 | +12.97 |
| F5 | -122.429 | +0.85 | +8.44 | +16.73 |
| F6 | -122.456 | +0.87 | +8.51 | +16.43 |
| F7 | -120.529 | -1.05 | +7.44 | +8.60 |
| F8 | -122.177 | +0.59 | +7.76 | +16.76 |
| F9 | -121.811 | +0.23 | +11.51 | +17.89 |
| F10 | -121.903 | +0.32 | +11.64 | +23.43 |
| F11 | -121.843 | +0.26 | +8.00 | +17.19 |
| F12 | -121.193 | -0.39 | +6.97 | +13.06 |
| F13 | -121.618 | +0.03 | +11.66 | +18.93 |
| F14 | -121.682 | +0.10 | +11.22 | +19.04 |
| F15 | -121.814 | +0.23 | +8.18 | +17.75 |
| F16 | -121.129 | -0.45 | +7.74 | +13.32 |
| F17 | -122.316 | +0.73 | +7.72 | +15.09 |
| F18 | -121.792 | +0.21 | +11.82 | +19.52 |
| F19 | -121.873 | +0.29 | +11.57 | +18.62 |
| F20 | -120.987 | -0.60 | +5.93 | +8.18 |
| F21 | -121.458 | -0.13 | +7.64 | +10.87 |

The Madelung potentials are Ewald sums over point charges at the other nuclei. A higher one binds electrons more tightly, but it leaves out the atom's own charge and the shapes of its neighbours, so it need not follow small shifts. Their energy, E = ½ Σ qV, is -6.88 eV per atom with the Bader charges and -20.85 with the nominal ones.

## Thermal expansion and heat capacity of polymorph S165

The phonons here are calculated in the learned interatomic potential that was used for the structure search.

A harmonic crystal doesn't expand. A real one does because its frequencies change with strain, so that straining it can lower the phonons' free energy at the cost of some elastic energy. Two routes are taken. The first expands to first order about the static structure, which gives every direction. The second finds the least of the free energy over several volumes, which also gives the bulk modulus against temperature, but it keeps the static shape of the cell at each volume. Neither includes the change of frequency that the phonons' own amplitudes bring.

### Polymorph S165

The structure (P1, 27 atoms) was taken from DFT and relaxed again in the learned potential, since phonons need a structure at rest in the forces that are used. Its volume went from 13.339 to 13.655 Å³ per atom, a change of 2.4%, and the furthest that an atom moved within the cell was 0.205 Å. The conventional cell is then a = 4.896, b = 5.275 and c = 14.443 Å, with α = 98.2°, β = 92.6° and γ = 90.9°.

The force constants come from moving each of the 27 atoms of the primitive cell by ±0.02 Å along three axes, in a supercell of 2592 atoms. On a mesh of 12×12×4 wave vectors, which avoids Γ, the frequencies reach 25.35 THz and average 9.68 THz. As interpolated, the lowest is imaginary, at 0.14i THz, and the 0.02% of the modes that are imaginary or under 0.1 THz are left out of every sum.

The softest interpolated modes were calculated again in supercells that hold their wave vectors, which are given in the conventional cell's reciprocal axes.

| q | Atoms in the supercell | Lowest mode as interpolated (THz) | Calculated directly (THz) |
| --- | --- | --- | --- |
| (−1/19, −2/19, 2/19) | 513 | 0.21i | 0.28 |

The mesh's modes are spread as follows, per atom of the crystal. Each mode is divided among the elements by their shares of its kinetic energy.

| Frequency (THz) | All | F | V | Mn | Pd |
| --- | --- | --- | --- | --- | --- |
| 0.00 to 0.85 | 0.0269 | 0.0153 | 0.0058 | 0.0015 | 0.0043 |
| 0.85 to 1.69 | 0.1658 | 0.1086 | 0.0330 | 0.0043 | 0.0199 |
| 1.69 to 2.54 | 0.1997 | 0.1386 | 0.0290 | 0.0068 | 0.0254 |
| 2.54 to 3.38 | 0.1757 | 0.1238 | 0.0144 | 0.0058 | 0.0317 |
| 3.38 to 4.23 | 0.2218 | 0.1747 | 0.0114 | 0.0055 | 0.0301 |
| 4.23 to 5.07 | 0.1517 | 0.1138 | 0.0091 | 0.0069 | 0.0220 |
| 5.07 to 5.92 | 0.1309 | 0.0971 | 0.0083 | 0.0039 | 0.0216 |
| 5.92 to 6.76 | 0.1642 | 0.1335 | 0.0119 | 0.0069 | 0.0119 |
| 6.76 to 7.61 | 0.1839 | 0.1580 | 0.0075 | 0.0083 | 0.0100 |
| 7.61 to 8.45 | 0.1682 | 0.1445 | 0.0116 | 0.0078 | 0.0043 |
| 8.45 to 9.30 | 0.1331 | 0.1041 | 0.0212 | 0.0074 | 0.0005 |
| 9.30 to 10.14 | 0.2018 | 0.1703 | 0.0256 | 0.0043 | 0.0016 |
| 10.14 to 10.99 | 0.1016 | 0.0848 | 0.0091 | 0.0048 | 0.0029 |
| 10.99 to 11.83 | 0.0885 | 0.0755 | 0.0019 | 0.0070 | 0.0041 |
| 11.83 to 12.68 | 0.0612 | 0.0431 | 0.0037 | 0.0076 | 0.0069 |
| 12.68 to 13.52 | 0.0473 | 0.0315 | 0.0030 | 0.0050 | 0.0079 |
| 13.52 to 14.37 | 0.0525 | 0.0471 | 0.0025 | 0.0024 | 0.0005 |
| 14.37 to 15.21 | 0.0391 | 0.0324 | 0.0036 | 0.0004 | 0.0027 |
| 15.21 to 16.06 | 0.0787 | 0.0678 | 0.0039 | 0.0013 | 0.0057 |
| 16.06 to 16.90 | 0.0442 | 0.0352 | 0.0063 | 0.0005 | 0.0022 |
| 16.90 to 17.75 | 0.0914 | 0.0794 | 0.0068 | 0.0003 | 0.0050 |
| 17.75 to 18.59 | 0.0444 | 0.0396 | 0.0034 | 0.0003 | 0.0010 |
| 18.59 to 19.44 | 0.0306 | 0.0255 | 0.0041 | 0.0010 | 0.0000 |
| 19.44 to 20.28 | 0.0260 | 0.0210 | 0.0044 | 0.0006 | 0.0000 |
| 20.28 to 21.13 | 0.0386 | 0.0361 | 0.0024 | 0.0001 | 0.0000 |
| 21.13 to 21.97 | 0.0720 | 0.0609 | 0.0027 | 0.0084 | 0.0000 |
| 21.97 to 22.82 | 0.0593 | 0.0411 | 0.0176 | 0.0005 | 0.0000 |
| 22.82 to 23.66 | 0.0782 | 0.0512 | 0.0258 | 0.0011 | 0.0000 |
| 23.66 to 24.51 | 0.0502 | 0.0320 | 0.0180 | 0.0002 | 0.0000 |
| 24.51 to 25.35 | 0.0721 | 0.0466 | 0.0252 | 0.0004 | 0.0000 |

#### Heat capacity and entropy

With x = hν/kT, a mode adds k·x²eˣ/(eˣ − 1)² to the heat capacity, k[x/(eˣ − 1) − ln(1 − e⁻ˣ)] to the entropy, and hν/2 + kT ln(1 − e⁻ˣ) to the free energy. These are averaged over the mesh, and given per atom. The mean square frequency is 139.98 THz², which corresponds to a Debye temperature of (h/k)·√(5⟨ν²⟩/3) = 733 K.

| T (K) | Free energy (meV) | Energy (meV) | Entropy (k) | Cv (k) | Cv (J/(g K)) |
| --- | --- | --- | --- | --- | --- |
| 0 | 60.06 | 60.06 | 0.0000 | 0.0000 | 0.0000 |
| 30 | 59.94 | 60.32 | 0.1451 | 0.2844 | 0.0779 |
| 40 | 59.77 | 60.62 | 0.2469 | 0.4297 | 0.1177 |
| 50 | 59.51 | 61.06 | 0.3581 | 0.5721 | 0.1567 |
| 75 | 58.43 | 62.66 | 0.6545 | 0.9067 | 0.2483 |
| 100 | 56.69 | 64.93 | 0.9566 | 1.1994 | 0.3285 |
| 125 | 54.31 | 67.79 | 1.2516 | 1.4466 | 0.3962 |
| 150 | 51.31 | 71.14 | 1.5342 | 1.6539 | 0.4530 |
| 200 | 43.55 | 79.00 | 2.0567 | 1.9766 | 0.5414 |
| 250 | 33.66 | 88.04 | 2.5242 | 2.2095 | 0.6052 |
| 300 | 21.87 | 97.95 | 2.9428 | 2.3791 | 0.6517 |
| 350 | 8.36 | 108.48 | 3.3194 | 2.5040 | 0.6859 |
| 400 | −6.69 | 119.48 | 3.6602 | 2.5971 | 0.7114 |
| 450 | −23.13 | 130.83 | 3.9703 | 2.6677 | 0.7307 |
| 500 | −40.86 | 142.44 | 4.2543 | 2.7220 | 0.7456 |
| 600 | −79.75 | 166.25 | 4.7579 | 2.7983 | 0.7665 |
| 700 | −122.67 | 190.59 | 5.1932 | 2.8476 | 0.7800 |
| 800 | −169.10 | 215.29 | 5.5758 | 2.8811 | 0.7892 |
| 900 | −218.64 | 240.22 | 5.9165 | 2.9047 | 0.7956 |
| 1000 | −270.97 | 265.33 | 6.2235 | 2.9220 | 0.8004 |

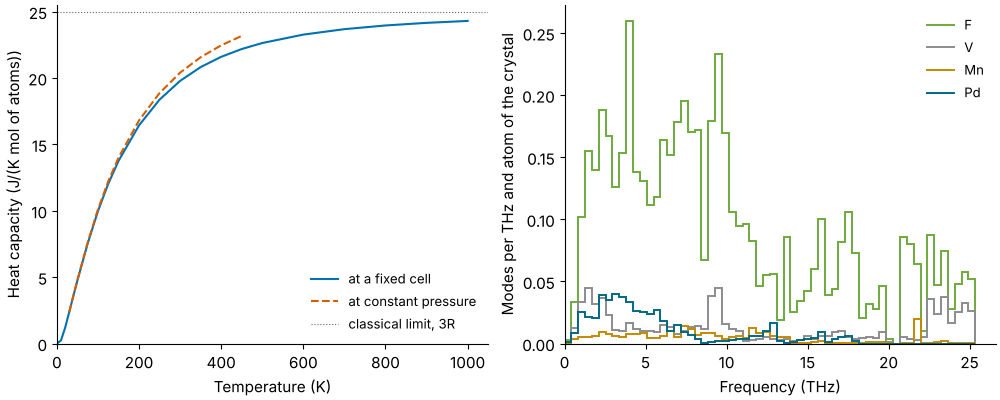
The lattice's heat capacity in S165 (left), and the density of the phonons from which it comes, divided among the elements by their shares of each mode's kinetic energy (right). The curve at constant pressure ends before the strain from warming passes 1.7% in the mean or 3% in one direction.

#### Stiffness

The cell was strained by ±0.6% in each of the six Voigt directions, with shears as engineering strains, and its atoms were relaxed each time. x, y and z are the Cartesian axes in which the conventional cell's unit vectors are a = (1.000, 0.000, 0.000), b = (−0.016, 1.000, −0.001), c = (−0.046, −0.142, 0.989). Stresses are in GPa, and positive in tension.

| Strain | xx | yy | zz | yz | xz | xy | Energy (meV/atom) | Largest shift (Å) |
| --- | --- | --- | --- | --- | --- | --- | --- | --- |
| +xx | 0.272 | 0.132 | 0.045 | 0.001 | −0.028 | 0.017 | 0.071 | 0.020 |
| −xx | −0.285 | −0.138 | −0.050 | −0.002 | 0.031 | −0.016 | 0.073 | 0.020 |
| +yy | 0.131 | 0.347 | 0.033 | −0.001 | −0.014 | 0.011 | 0.090 | 0.018 |
| −yy | −0.138 | −0.357 | −0.038 | 0.001 | 0.015 | −0.013 | 0.091 | 0.018 |
| +zz | 0.046 | 0.033 | 0.139 | 0.003 | −0.001 | 0.009 | 0.037 | 0.021 |
| −zz | −0.050 | −0.038 | −0.156 | −0.004 | 0.002 | −0.010 | 0.040 | 0.021 |
| +yz | 0.000 | −0.001 | 0.001 | 0.029 | 0.000 | 0.000 | 0.008 | 0.017 |
| −yz | −0.002 | 0.000 | −0.005 | −0.027 | 0.001 | 0.000 | 0.007 | 0.020 |
| +xz | −0.031 | −0.015 | −0.002 | 0.000 | 0.046 | 0.002 | 0.013 | 0.014 |
| −xz | 0.029 | 0.015 | −0.001 | 0.000 | −0.046 | −0.002 | 0.013 | 0.014 |
| +xy | 0.016 | 0.011 | 0.009 | 0.000 | 0.002 | 0.165 | 0.043 | 0.015 |
| −xy | −0.017 | −0.013 | −0.011 | 0.000 | −0.002 | −0.162 | 0.043 | 0.015 |

Each column of the stiffness is the difference between two such stresses over 0.012. So C₁₁ = (0.272 − (−0.285))/0.012 = 46.5 GPa. Making the matrix symmetric and giving it the relaxed structure's symmetry changes no entry by more than 0.1 GPa.

| C (GPa) | xx | yy | zz | yz | xz | xy |
| --- | --- | --- | --- | --- | --- | --- |
| xx | 46.5 | 22.5 | 8.0 | 0.2 | −4.9 | 2.8 |
| yy | 22.5 | 58.7 | 5.9 | −0.1 | −2.5 | 2.0 |
| zz | 8.0 | 5.9 | 24.6 | 0.6 | −0.1 | 1.7 |
| yz | 0.2 | −0.1 | 0.6 | 4.6 | 0.0 | 0.0 |
| xz | −4.9 | −2.5 | −0.1 | 0.0 | 7.7 | 0.3 |
| xy | 2.8 | 2.0 | 1.7 | 0.0 | 0.3 | 27.2 |

Its least eigenvalue is 4.6 GPa, so it resists every strain. Its inverse is the compliance S, and one over the sum of S's upper left nine entries is the static bulk modulus under even pressure, 17.6 GPa.

#### Grüneisen parameters

The force constants were calculated again in each of the twelve strained cells. A mode with eigenvector e and angular frequency ω then has γᵢ = −⟨e|∂D/∂εᵢ|e⟩/(2ω²) = −∂ln ω/∂εᵢ, where D is the dynamical matrix, and its volume parameter is the mean of γ along x, y and z. The optical modes at Γ are these. Modes within 0.005 THz share their mean. No separate long-range electric term is added to the phonons, so the splitting of longitudinal from transverse optical modes is missing at Γ and rough near it.

| Mode | THz | Mostly | γ xx | γ yy | γ zz | γ volume |
| --- | --- | --- | --- | --- | --- | --- |
| 4 | 0.57 | F 48% | 2.80 | 3.48 | 8.22 | 4.83 |
| 5 | 0.72 | F 46% | 5.27 | 2.40 | 4.63 | 4.10 |
| 6 | 1.25 | F 54% | 2.49 | 2.61 | 7.89 | 4.33 |
| 7 | 1.41 | F 72% | 2.93 | 2.16 | 3.95 | 3.01 |
| 8 | 1.56 | F 69% | 2.97 | 2.81 | 4.48 | 3.42 |
| 9 | 1.80 | F 67% | 2.68 | 1.59 | 3.74 | 2.67 |
| 10 | 2.20 | F 68% | 0.41 | 0.13 | 1.44 | 0.66 |
| 11 | 2.29 | F 62% | 1.92 | 1.86 | 3.80 | 2.53 |
| 12 | 2.49 | F 87% | 3.40 | 1.11 | 2.71 | 2.41 |
| 13 | 2.68 | F 81% | 1.89 | 1.60 | 3.13 | 2.21 |
| 14 | 2.78 | F 91% | 4.02 | 3.08 | 1.69 | 2.93 |
| 15 | 3.18 | F 90% | 0.94 | 0.45 | 1.13 | 0.84 |
| 16 | 3.38 | F 93% | 1.37 | 0.37 | 0.56 | 0.77 |
| 17 | 3.58 | F 92% | 1.80 | 0.67 | 1.03 | 1.17 |
| 18 | 3.79 | F 91% | 1.67 | 0.91 | 2.57 | 1.71 |
| 19 | 4.01 | F 95% | 1.87 | 0.44 | 2.06 | 1.46 |
| 20 | 4.17 | F 86% | 2.35 | 1.62 | 0.61 | 1.53 |
| 21 | 4.23 | Pd 88% | 0.29 | 0.14 | 0.43 | 0.29 |
| 22 | 4.47 | F 97% | 1.62 | 2.75 | 2.06 | 2.14 |
| 23 | 4.69 | F 84% | 0.93 | 1.32 | 0.32 | 0.85 |
| 24 | 4.77 | F 81% | 1.40 | 1.14 | 0.22 | 0.92 |
| 25 | 4.95 | F 96% | 0.44 | −0.17 | 0.16 | 0.14 |
| 26 | 5.21 | F 85% | 0.45 | 0.00 | 0.43 | 0.29 |
| 27 | 5.48 | F 96% | 1.57 | 0.78 | 0.80 | 1.05 |
| 28 | 5.69 | F 81% | 0.54 | 0.83 | 0.36 | 0.57 |
| 29 | 5.96 | F 75% | 0.09 | −0.15 | 0.14 | 0.03 |
| 30 | 6.13 | Pd 64% | −0.03 | 0.41 | 0.34 | 0.24 |
| 31 | 6.34 | F 84% | 0.26 | 0.59 | 0.72 | 0.52 |
| 32 | 6.35 | F 94% | 1.97 | 1.73 | 0.11 | 1.27 |
| 33 | 6.57 | F 68% | 0.74 | 0.21 | 0.44 | 0.46 |
| 34 | 6.76 | F 86% | 0.19 | 0.22 | 0.22 | 0.21 |
| 35 | 7.03 | F 83% | 0.58 | 0.29 | 0.11 | 0.33 |
| 36 | 7.24 | F 72% | 0.40 | 0.67 | 0.17 | 0.41 |
| 37 | 7.31 | F 60% | 0.51 | 0.59 | 0.09 | 0.39 |
| 38 | 7.60 | F 91% | 0.55 | 0.13 | 0.57 | 0.41 |
| 39 | 7.71 | F 76% | 0.39 | −0.10 | 0.24 | 0.17 |
| 40 | 7.88 | F 85% | 0.65 | 0.60 | 0.27 | 0.51 |
| 41 | 8.09 | F 94% | 0.34 | 0.27 | 0.67 | 0.43 |
| 42 | 8.32 | F 77% | 0.29 | 0.26 | 0.08 | 0.21 |
| 43 | 8.48 | F 80% | 0.65 | 0.77 | 0.17 | 0.53 |
| 44 | 8.64 | F 81% | 0.52 | 0.44 | 0.13 | 0.36 |
| 45 | 8.87 | F 86% | 0.56 | 0.53 | 0.10 | 0.40 |
| 46 | 9.03 | F 78% | 0.30 | 0.19 | 0.10 | 0.20 |
| 47 | 9.09 | F 93% | 1.10 | 1.24 | 0.26 | 0.87 |
| 48 | 9.19 | F 86% | 0.57 | 0.60 | 0.12 | 0.43 |
| 49 | 9.26 | F 76% | 0.06 | 0.18 | 0.12 | 0.12 |
| 50 | 9.47 | F 84% | 0.38 | 0.35 | 0.08 | 0.27 |
| 51 | 9.75 | F 74% | 0.02 | 0.08 | 0.04 | 0.05 |
| 52 | 9.87 | F 95% | 0.28 | 0.14 | 0.05 | 0.15 |
| 53 | 10.13 | F 94% | 0.35 | 0.41 | 0.09 | 0.28 |
| 54 | 10.23 | F 95% | 0.92 | 1.12 | 0.50 | 0.85 |
| 55 | 10.75 | F 81% | 0.31 | 0.40 | 0.21 | 0.31 |
| 56 | 11.45 | F 100% | 0.10 | 0.10 | −0.23 | −0.01 |
| 57 | 12.43 | F 63% | 0.69 | 1.79 | −0.08 | 0.80 |
| 58 | 12.45 | F 74% | 1.00 | 1.40 | 0.14 | 0.85 |
| 59 | 13.14 | F 63% | 1.13 | 0.75 | 0.06 | 0.65 |
| 60 | 13.25 | F 57% | 1.22 | 0.84 | 0.07 | 0.71 |
| 61 | 13.35 | F 91% | 0.98 | 1.12 | 0.06 | 0.72 |
| 62 | 13.77 | F 95% | 0.28 | 0.11 | 0.41 | 0.27 |
| 63 | 13.89 | F 100% | 0.56 | 1.03 | −0.11 | 0.49 |
| 64 | 15.81 | F 83% | 0.52 | 0.92 | 0.13 | 0.53 |
| 65 | 16.60 | F 84% | 0.27 | 1.00 | 0.00 | 0.43 |
| 66 | 16.70 | F 80% | 0.46 | 0.48 | 0.19 | 0.38 |
| 67 | 16.93 | F 73% | 0.66 | 0.24 | 0.12 | 0.34 |
| 68 | 17.17 | F 96% | 0.18 | 0.67 | −0.04 | 0.27 |
| 69 | 17.41 | F 68% | 0.55 | 1.07 | 0.13 | 0.58 |
| 70 | 17.57 | F 99% | −0.03 | −0.01 | −0.04 | −0.03 |
| 71 | 19.44 | F 94% | 0.24 | 0.37 | 0.07 | 0.23 |
| 72 | 20.83 | F 95% | 0.06 | −0.04 | 0.00 | 0.00 |
| 73 | 21.18 | F 94% | −0.02 | 0.03 | −0.09 | −0.03 |
| 74 | 21.86 | F 76% | 0.08 | 0.00 | 0.16 | 0.08 |
| 75 | 22.48 | F 66% | −0.07 | −0.09 | −0.09 | −0.08 |
| 76 | 22.59 | F 63% | 0.06 | −0.06 | 0.03 | 0.01 |
| 77 | 22.81 | F 66% | −0.09 | −0.02 | −0.03 | −0.04 |
| 78 | 23.21 | F 68% | −0.03 | −0.06 | −0.09 | −0.06 |
| 79 | 23.51 | F 62% | 0.10 | −0.08 | −0.01 | 0.00 |
| 80 | 24.69 | F 69% | 0.05 | 0.02 | 0.03 | 0.03 |
| 81 | 25.36 | F 66% | 0.09 | 0.07 | 0.02 | 0.06 |

Over the whole mesh, with the branches numbered by frequency at each wave vector:

| Branch | Range (THz) | Mean γ | Its standard deviation | Heat capacity at 300 K (k) | Mostly |
| --- | --- | --- | --- | --- | --- |
| 1 | 0.14i to 1.30 | 2.96 | 0.95 | 0.984 | F 65% |
| 2 | 0.23 to 1.39 | 2.52 | 0.52 | 0.997 | F 62% |
| 3 | 0.41 to 1.51 | 2.49 | 0.51 | 0.997 | F 66% |
| 4 | 0.64 to 1.81 | 2.41 | 0.41 | 0.996 | F 64% |
| 5 | 0.73 to 1.95 | 2.39 | 0.47 | 0.995 | F 66% |
| 6 | 1.02 to 2.02 | 2.62 | 0.49 | 0.994 | F 68% |
| 7 | 1.43 to 2.24 | 2.17 | 0.44 | 0.992 | F 73% |
| 8 | 1.52 to 2.35 | 2.00 | 0.51 | 0.991 | F 70% |
| 9 | 1.81 to 2.51 | 1.93 | 0.41 | 0.989 | F 64% |
| 10 | 2.15 to 2.63 | 1.91 | 0.47 | 0.988 | F 68% |
| 11 | 2.29 to 2.78 | 1.86 | 0.45 | 0.986 | F 65% |
| 12 | 2.44 to 2.90 | 1.68 | 0.47 | 0.985 | F 71% |
| 13 | 2.55 to 3.04 | 1.50 | 0.44 | 0.983 | F 75% |
| 14 | 2.73 to 3.28 | 1.21 | 0.49 | 0.981 | F 66% |
| 15 | 3.06 to 3.34 | 1.11 | 0.29 | 0.979 | F 76% |
| 16 | 3.21 to 3.59 | 1.02 | 0.21 | 0.975 | F 70% |
| 17 | 3.32 to 3.75 | 1.04 | 0.19 | 0.973 | F 75% |
| 18 | 3.52 to 3.92 | 1.18 | 0.17 | 0.970 | F 78% |
| 19 | 3.81 to 4.05 | 1.21 | 0.22 | 0.968 | F 78% |
| 20 | 3.91 to 4.18 | 1.22 | 0.21 | 0.966 | F 84% |
| 21 | 4.04 to 4.24 | 1.13 | 0.29 | 0.964 | F 84% |
| 22 | 4.11 to 4.66 | 0.97 | 0.32 | 0.961 | F 80% |
| 23 | 4.20 to 4.72 | 0.87 | 0.39 | 0.958 | F 73% |
| 24 | 4.43 to 4.85 | 0.65 | 0.26 | 0.955 | F 77% |
| 25 | 4.50 to 5.15 | 0.52 | 0.20 | 0.950 | F 72% |
| 26 | 4.81 to 5.40 | 0.53 | 0.18 | 0.947 | F 73% |
| 27 | 5.16 to 5.69 | 0.61 | 0.16 | 0.941 | F 72% |
| 28 | 5.23 to 5.94 | 0.62 | 0.12 | 0.936 | F 77% |
| 29 | 5.54 to 6.02 | 0.53 | 0.18 | 0.931 | F 72% |
| 30 | 5.68 to 6.27 | 0.39 | 0.21 | 0.927 | F 78% |
| 31 | 6.02 to 6.34 | 0.43 | 0.20 | 0.921 | F 84% |
| 32 | 6.23 to 6.51 | 0.32 | 0.12 | 0.918 | F 81% |
| 33 | 6.42 to 6.78 | 0.38 | 0.10 | 0.913 | F 82% |
| 34 | 6.63 to 6.95 | 0.41 | 0.18 | 0.907 | F 86% |
| 35 | 6.74 to 7.09 | 0.47 | 0.16 | 0.904 | F 86% |
| 36 | 6.90 to 7.30 | 0.52 | 0.15 | 0.899 | F 85% |
| 37 | 7.16 to 7.50 | 0.43 | 0.10 | 0.893 | F 83% |
| 38 | 7.26 to 7.59 | 0.44 | 0.09 | 0.889 | F 88% |
| 39 | 7.53 to 7.85 | 0.34 | 0.11 | 0.883 | F 84% |
| 40 | 7.62 to 7.96 | 0.42 | 0.13 | 0.881 | F 85% |
| 41 | 7.78 to 8.11 | 0.43 | 0.14 | 0.875 | F 88% |
| 42 | 7.98 to 8.40 | 0.39 | 0.08 | 0.869 | F 87% |
| 43 | 8.20 to 8.58 | 0.36 | 0.08 | 0.863 | F 86% |
| 44 | 8.35 to 8.94 | 0.30 | 0.09 | 0.853 | F 76% |
| 45 | 8.79 to 9.17 | 0.31 | 0.28 | 0.842 | F 79% |
| 46 | 9.04 to 9.26 | 0.21 | 0.18 | 0.839 | F 78% |
| 47 | 9.10 to 9.43 | 0.26 | 0.25 | 0.834 | F 80% |
| 48 | 9.19 to 9.56 | 0.18 | 0.12 | 0.830 | F 81% |
| 49 | 9.27 to 9.72 | 0.24 | 0.15 | 0.827 | F 83% |
| 50 | 9.47 to 9.85 | 0.27 | 0.18 | 0.823 | F 83% |
| 51 | 9.65 to 10.11 | 0.26 | 0.24 | 0.816 | F 87% |
| 52 | 9.85 to 10.63 | 0.40 | 0.29 | 0.809 | F 89% |
| 53 | 10.02 to 10.92 | 0.51 | 0.19 | 0.800 | F 83% |
| 54 | 10.14 to 11.08 | 0.65 | 0.21 | 0.793 | F 85% |
| 55 | 10.57 to 11.35 | 0.64 | 0.22 | 0.782 | F 83% |
| 56 | 11.30 to 11.45 | 0.06 | 0.22 | 0.764 | F 97% |
| 57 | 11.34 to 12.50 | 0.74 | 0.18 | 0.751 | F 72% |
| 58 | 11.40 to 13.08 | 0.80 | 0.13 | 0.740 | F 77% |
| 59 | 11.78 to 13.20 | 0.76 | 0.05 | 0.720 | F 66% |
| 60 | 11.84 to 13.35 | 0.68 | 0.08 | 0.711 | F 68% |
| 61 | 13.45 to 13.78 | 0.37 | 0.11 | 0.681 | F 91% |
| 62 | 13.77 to 15.31 | 0.50 | 0.07 | 0.643 | F 88% |
| 63 | 13.91 to 15.56 | 0.52 | 0.11 | 0.634 | F 83% |
| 64 | 15.37 to 16.01 | 0.46 | 0.07 | 0.606 | F 85% |
| 65 | 15.66 to 16.82 | 0.41 | 0.07 | 0.592 | F 85% |
| 66 | 16.01 to 17.17 | 0.44 | 0.07 | 0.571 | F 77% |
| 67 | 16.89 to 17.54 | 0.30 | 0.09 | 0.550 | F 87% |
| 68 | 17.18 to 17.72 | 0.25 | 0.14 | 0.541 | F 88% |
| 69 | 17.43 to 18.14 | 0.10 | 0.10 | 0.528 | F 95% |
| 70 | 17.57 to 19.37 | 0.34 | 0.08 | 0.501 | F 82% |
| 71 | 18.40 to 19.97 | 0.30 | 0.05 | 0.473 | F 81% |
| 72 | 20.79 to 20.89 | 0.00 | 0.01 | 0.427 | F 94% |
| 73 | 21.12 to 21.22 | −0.04 | 0.01 | 0.415 | F 95% |
| 74 | 21.77 to 22.00 | 0.09 | 0.00 | 0.395 | F 74% |
| 75 | 22.19 to 22.81 | −0.06 | 0.03 | 0.372 | F 68% |
| 76 | 22.62 to 23.20 | −0.06 | 0.03 | 0.364 | F 69% |
| 77 | 22.80 to 23.52 | 0.01 | 0.03 | 0.352 | F 67% |
| 78 | 23.19 to 23.86 | 0.01 | 0.03 | 0.343 | F 64% |
| 79 | 23.53 to 24.40 | 0.02 | 0.01 | 0.326 | F 64% |
| 80 | 24.46 to 25.02 | 0.03 | 0.01 | 0.311 | F 62% |
| 81 | 24.88 to 25.35 | 0.06 | 0.00 | 0.302 | F 67% |

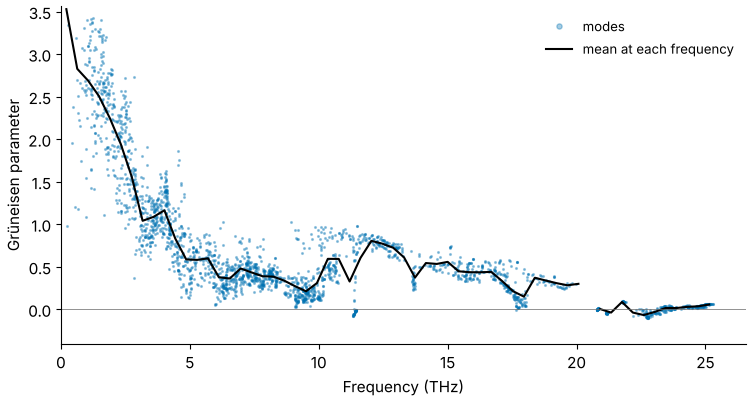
The volume Grüneisen parameters of 2,500 modes of S165 picked at random from the mesh, of which 11 lie outside the plot. A positive one softens as the crystal swells. Modes with a negative one hold 3.3% of the heat capacity at 300 K.

#### Expansion to first order

Warming at a fixed cell builds up a thermal pressure, positive in compression, whose slope with temperature is Σ c·γᵢ/V over the modes, where c is a mode's heat capacity. Letting the cell yield turns that into α = S·Σ c·γ/V. At 300 K, Cv = 2.3791 k per atom and V = 13.655 Å³ per atom, so Cv/V = 2.4055 MPa/K.

| Direction | γ, weighted by heat capacity | Thermal pressure's slope (MPa/K) | α (10⁻⁶/K) |
| --- | --- | --- | --- |
| xx | 0.975 | 2.345 | 32.35 |
| yy | 0.747 | 1.796 | 10.90 |
| zz | 0.860 | 2.069 | 71.89 |
| yz | 0.034 | 0.081 | 7.26 |
| xz | −0.125 | −0.301 | −12.92 |
| xy | −0.074 | −0.179 | −14.85 |

The first three add up to a volume coefficient of 115.1×10⁻⁶/K, and the shears are engineering strains. The tensor's principal values are 8.5, 33.3, 73.3×10⁻⁶/K. Zero-point motion alone swells the static cell by 1.22% in volume. The heat capacity at constant pressure adds T·V·α·C·α, which is 0.0746 k per atom at 300 K.

| T (K) | γ = αBV/Cv | α along a (10⁻⁶/K) | along b | along c | α volume | Volume over the static one (%) | Cp (J/(K mol of atoms)) |
| --- | --- | --- | --- | --- | --- | --- | --- |
| 30 | 2.378 | 7.59 | 1.89 | 27.82 | 38.80 | 1.262 | 2.372 |
| 40 | 2.111 | 10.92 | 2.33 | 37.21 | 52.04 | 1.308 | 3.591 |
| 50 | 1.899 | 13.71 | 2.71 | 44.38 | 62.34 | 1.365 | 4.789 |
| 75 | 1.530 | 18.87 | 3.71 | 55.57 | 79.59 | 1.544 | 7.616 |
| 100 | 1.310 | 22.44 | 4.86 | 61.41 | 90.12 | 1.757 | 10.103 |
| 125 | 1.171 | 25.04 | 6.05 | 64.67 | 97.20 | 1.992 | 12.215 |
| 150 | 1.078 | 27.00 | 7.17 | 66.61 | 102.24 | 2.242 | 13.999 |
| 200 | 0.959 | 29.65 | 8.98 | 68.62 | 108.79 | 2.771 | 16.805 |
| 250 | 0.889 | 31.29 | 10.25 | 69.55 | 112.68 | 3.325 | 18.866 |
| 300 | 0.844 | 32.34 | 11.13 | 70.04 | 115.13 | 3.895 | 20.401 |
| 350 | 0.813 | 33.06 | 11.75 | 70.32 | 116.77 | 4.475 | 21.563 |
| 400 | 0.791 | 33.56 | 12.19 | 70.49 | 117.90 | 5.062 | 22.459 |
| 450 | 0.776 | 33.92 | 12.51 | 70.61 | 118.71 | 5.654 | 23.167 |

Under 30 K the mesh is too coarse for the few modes that count. By 500 K the strain from warming has passed 1.7% in the mean or 3% in one direction, and a theory of first order gives no value.

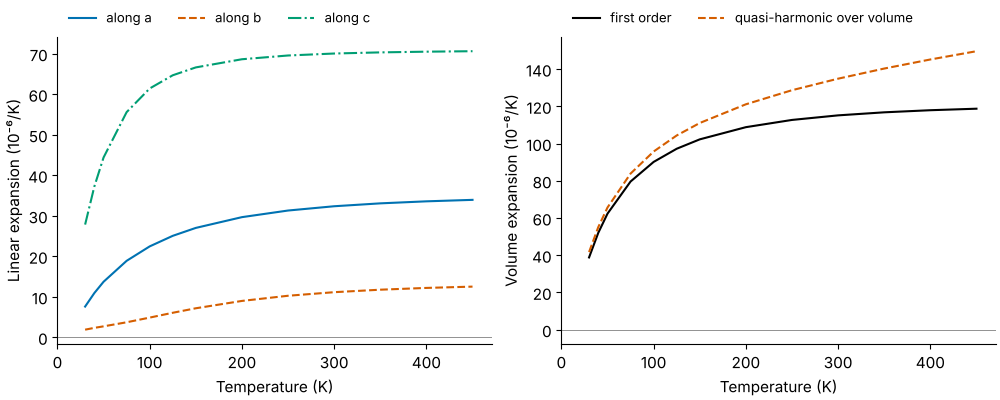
The coefficients of thermal expansion of S165, along the conventional cell's axes to first order (left) and of its volume (right). The first-order curves end before the strain from warming passes 1.7% in the mean or 3% in one direction. The quasi-harmonic curve ends where its least free energy leaves the volumes in the fit, or at 1,000 K.

#### The quasi-harmonic approximation over volume

At each of these volumes the cell's shape and the atoms were relaxed in the static potential, and the phonons were calculated again. Energies are in meV per atom, the static one being measured from the static minimum.

| Change (%) | Volume (Å³/atom) | Static energy | Static pressure (GPa) | Lowest mode (THz) | Mean (THz) | Phonons' free energy at 0 K | 300 K | 600 K | 900 K | In the fit |
| --- | --- | --- | --- | --- | --- | --- | --- | --- | --- | --- |
| −3.5 | 13.177 | 1.05 | 0.754 | 0.07 | 9.797 | 60.78 | 24.00 | −75.71 | −212.66 | yes |
| −2.0 | 13.382 | 0.33 | 0.396 | 0.05i | 9.745 | 60.45 | 23.06 | −77.49 | −215.30 | yes |
| −1.0 | 13.519 | 0.08 | 0.187 | 0.12i | 9.712 | 60.25 | 22.45 | −78.64 | −217.01 | yes |
| 0.0 | 13.655 | 0.00 | 0.000 | 0.16i | 9.681 | 60.06 | 21.87 | −79.75 | −218.65 | yes |
| 1.0 | 13.792 | 0.07 | −0.166 | 0.18i | 9.653 | 59.88 | 21.29 | −80.86 | −220.30 | yes |
| 2.0 | 13.928 | 0.28 | −0.311 | 0.19i | 9.627 | 59.72 | 20.74 | −81.92 | −221.87 | yes |
| 3.5 | 14.133 | 0.80 | −0.493 | 0.22i | 9.592 | 59.50 | 19.96 | −83.42 | −224.11 | yes |
| 5.0 | 14.338 | 1.52 | −0.636 | 0.27i | 9.562 | 59.32 | 19.22 | −84.85 | −226.24 | yes |
| 7.0 | 14.611 | 2.72 | −0.760 | 0.30i | 9.531 | 59.13 | 18.39 | −86.46 | −228.63 | yes |
| 9.5 | 14.952 | 4.05 | −0.765 | 0.33i | 9.524 | 59.08 | 18.25 | −86.67 | −228.91 | no |

Modes that are imaginary or under 0.1 THz are left out of the sums, and take their entropy with them. So the fit uses the longest run of volumes round the static one in which a real lowest mode keeps a third of its frequency, the share that is left out changes by under 0.05%, the cell relaxed, and the results lie on smooth curves.

The static energy is fitted by a third-order Birch–Murnaghan curve, which gives the calculated pressures within 0.02 GPa, and the phonons' free energy by a parabola, which misses it at 300 K by at most 0.029 meV per atom. Their sum F is least at the equilibrium volume. There B = V·∂²F/∂V², α = (∂s/∂V)/B with s the entropy, and Cp = Cv + T·V·B·α².

| T (K) | Volume (Å³/atom) | B (GPa) | α volume (10⁻⁶/K) | The same to first order | Cp (J/(K mol of atoms)) |
| --- | --- | --- | --- | --- | --- |
| 0 | 13.8167 | 16.9 | 0.0 | 0.0 | 0.000 |
| 50 | 13.8389 | 16.5 | 65.6 | 62.3 | 4.873 |
| 75 | 13.8651 | 16.1 | 83.9 | 79.6 | 7.694 |
| 100 | 13.8963 | 15.8 | 95.7 | 90.1 | 10.175 |
| 125 | 13.9314 | 15.4 | 104.3 | 97.2 | 12.284 |
| 150 | 13.9690 | 15.0 | 111.0 | 102.2 | 14.063 |
| 200 | 14.0504 | 14.3 | 121.1 | 108.8 | 16.860 |
| 250 | 14.1386 | 13.5 | 128.6 | 112.7 | 18.912 |
| 300 | 14.2318 | 12.8 | 134.8 | 115.1 | 20.436 |
| 350 | 14.3303 | 12.0 | 140.3 | 116.8 | 21.586 |
| 400 | 14.4329 | 11.4 | 145.2 | 117.9 | 22.469 |
| 450 | 14.5397 | 10.7 | 149.6 | 118.7 | 23.161 |

By 500 K the least free energy has left the volumes in the fit, and no value is given.

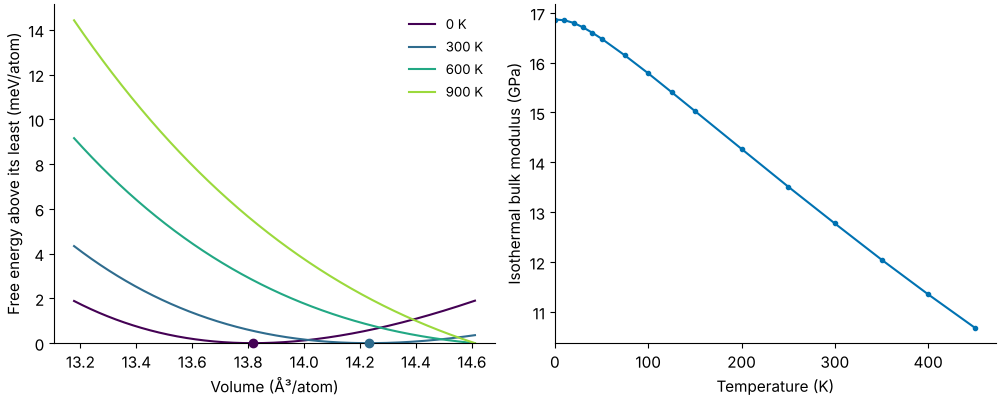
The fitted quasi-harmonic free energy of S165 against volume, each curve measured from its own lowest value, with a dot on each minimum that lies inside the range (left). The bulk modulus is the curvature at the minimum (right).

#### Error bars

The first-order calculation was repeated with a supercell of 1242 atoms, a mesh of 10×8×4 and strains of ±1.0%. Its lowest mode is 0.04i THz. At 300 K the two runs give the following.

| Run | α along a (10⁻⁶/K) | along b | along c | α volume | γ = αBV/Cv | Static B (GPa) | Cp (J/(K mol of atoms)) | Entropy (J/(K mol of atoms)) |
| --- | --- | --- | --- | --- | --- | --- | --- | --- |
| Main | 32.34 | 11.13 | 70.04 | 115.13 | 0.84 | 17.63 | 20.40 | 24.47 |
| Repeated | 32.45 | 10.90 | 70.80 | 115.58 | 0.85 | 17.66 | 20.41 | 24.48 |

The fit over volume was repeated without an outer volume.

| Fit | B (GPa) | α volume (10⁻⁶/K) |
| --- | --- | --- |
| All volumes | 12.77 | 134.84 |
| Without the smallest | 12.95 | 132.48 |
| Without the largest | 12.46 | 142.89 |

| Value | Source | Arithmetic | Change |
| --- | --- | --- | --- |
| Volume expansion, first order (10⁻⁶/K) | supercell, mesh and strain | 115.58 − 115.13 | 0.45 |
| Volume expansion, first order (10⁻⁶/K) | the two theories | 134.84 − 115.13 | 19.71 |
| Volume expansion, quasi-harmonic over volume (10⁻⁶/K) | the two theories | 115.13 − 134.84 | −19.71 |
| Volume expansion, quasi-harmonic over volume (10⁻⁶/K) | the fit's range | 142.89 − 134.84 | 8.05 |
| Grüneisen parameter, αBV/Cv | supercell, mesh and strain | 0.85 − 0.84 | 0.01 |
| Grüneisen parameter, αBV/Cv | the two theories | 19.71 × 0.0073, which is BV/Cv in 10⁶ K | 0.14 |
| Cp (J/(K mol of atoms)) | supercell, mesh and strain | 20.41 − 20.40 | 0.01 |
| Cp (J/(K mol of atoms)) | the expansion's bar | 2 × 19.72/115.13 × 0.62, which is Cp − Cv | 0.21 |
| Vibrational entropy (J/(K mol of atoms)) | supercell, mesh and strain | 24.48 − 24.47 | 0.01 |
| Static bulk modulus (GPa) | supercell, mesh and strain | 17.66 − 17.63 | 0.03 |
| Bulk modulus, quasi-harmonic over volume (GPa) | the fit's range | 12.46 − 12.77 | −0.31 |

A value's bar is the root of the sum of the squares of its changes, and at least one in the last place that is printed.

### The polymorph's values

| At 300 K | Value | Error bar | The bar covers |
| --- | --- | --- | --- |
| Volume expansion, first order (10⁻⁶/K) | 115.1 | ±19.7 | supercell, mesh and strain; the two theories |
| Volume expansion, quasi-harmonic over volume (10⁻⁶/K) | 134.8 | ±21.3 | the two theories; the fit's range |
| Grüneisen parameter, αBV/Cv | 0.84 | ±0.14 | supercell, mesh and strain; the two theories |
| Cp (J/(K mol of atoms)) | 20.40 | ±0.21 | supercell, mesh and strain; the expansion's bar |
| Vibrational entropy (J/(K mol of atoms)) | 24.47 | ±0.01 | supercell, mesh and strain |
| Static bulk modulus (GPa) | 17.6 | ±0.1 | supercell, mesh and strain |
| Bulk modulus, quasi-harmonic over volume (GPa) | 12.8 | ±0.3 | the fit's range |
| Cp (J/(g K)) | 0.672 | ±0.007 | supercell, mesh and strain; the expansion's bar |
| Debye temperature of the hot limit, from the mean square frequency (K) | 733 | not calculated | nothing |

The linear expansion of S165 at 300 K, to first order and in 10⁻⁶/K, is:

| Run | Along a | Along b | Along c | Least principal value | Middle | Greatest |
| --- | --- | --- | --- | --- | --- | --- |
| Main | 32.3 | 11.1 | 70.0 | 8.5 | 33.3 | 73.3 |
| Repeated with other settings | 32.5 | 10.9 | 70.8 | 8.4 | 33.7 | 73.5 |

As a test, six supercells were drawn from the harmonic phonons' own distribution of displacements, with zero-point motion. This is the rms force that the harmonic constants miss in them, as a share of the whole, at the first of 100, 300 and 600 K where it passes 40%. The test's supercell is smaller than the phonons', and has harmonic constants of its own. A large share need not shift an element's mean frequency much.

| T (K) | All atoms of S165 | F | V | Mn | Pd |
| --- | --- | --- | --- | --- | --- |
| 600 | 50% | 56% | 44% | 35% | 32% |

No bar covers anharmonicity beyond the quasi-harmonic level or the functional's error. With the force constants interpolated between the supercell's own wave vectors, S165 has imaginary modes down to 0.21i THz, which are left out of any sum that meets them. At q = (−1/19, −2/19, 2/19) in the conventional cell's reciprocal axes, interpolation gives 0.21i THz, and a supercell that holds that wave vector gives 0.28 THz. So that mode is an artefact of the interpolation. The potential has no spins, so magnetic order, its heat capacity and its coupling to the lattice are left out. In S165 50% of the rms force at 600 K isn't harmonic, so its values at that temperature and above are rough. No separate long-range electric term is added to the phonons, so the splitting of longitudinal from transverse optical modes is missing at Γ and rough near it. Values above room temperature assume that the phase survives.

The route over volume fits a parabola to the phonons' free energy and entropy. On the same volumes, other polynomials give:

| T (K) | Fit | Volume expansion (10⁻⁶/K) | Bulk modulus (GPa) |
| --- | --- | --- | --- |
| 300 | Parabola, as above | 134.8 | 12.8 |
| 300 | Cubic | 126.4 | 13.6 |
| 300 | Quartic | 127.0 | 13.8 |
| 400 | Parabola, as above | 145.2 | 11.4 |
| 400 | Cubic | 119.5 | 13.5 |
| 400 | Quartic | 109.5 | 14.7 |

So these quasi-harmonic values hang on the fit's order, which no bar covers. The higher orders also follow the noise more, so they don't replace the parabola's.

## Thermal conductivity of the lattice of polymorph S165

The phonons here are calculated in the learned interatomic potential that was used for the structure search.

Phonons carry heat in two ways. Each mode travels as a particle until it is scattered, which gives κ = Σ c·v·v·τ/V from its heat capacity c, group velocity v and lifetime τ. Where branches lie closer together than their widths, heat also passes between them like a wave. That second part, the coherence, comes from the terms of the Green–Kubo formula that join two different branches at one wave vector, each weighted by a Lorentzian of their difference in frequency with the sum of their widths. It is negligible in simple crystals, but its share grows with temperature, and it can dominate in large or soft cells. Both need the modes' widths, and so the cubic part of the energy.

### Polymorph S165

The structure (27 atoms in the primitive cell) is at rest in the potential, and its harmonic constants come from a supercell of 2592 atoms.

#### How anharmonic it is

Six supercells were drawn at each temperature from the harmonic phonons' own distribution of displacements, with zero-point motion and without modes under 0.3 THz. The measure is the rms of the force that the harmonic constants miss, over the rms of the whole force. The test's supercell is smaller than the phonons', and has harmonic constants of its own. Perturbation theory is taken here to be rough where that passes 0.4.

| T (K) | All atoms | F | V | Mn | Pd |
| --- | --- | --- | --- | --- | --- |
| 100 | 0.204 | 0.208 | 0.199 | 0.221 | 0.179 |
| 300 | 0.346 | 0.379 | 0.312 | 0.314 | 0.235 |
| 600 | 0.501 | 0.558 | 0.442 | 0.353 | 0.320 |

#### Third-order force constants

Each atom of the primitive cell was moved by ±0.03 Å along each axis, together with each atom within 5.10 Å of it, in a supercell of 216 atoms. That took 39,492 supercells. From the force F on a third atom, Φ = −[F(+,+) − F(+,−) − F(−,+) + F(−,−)]/(4h²), where h is the step. The constants were kept for the 21,387 ordered sets of three atoms, the first in the primitive cell, that all lie within that range of one another. They should not depend on the order of the three, and averaging over the orders changed them by 0.31%. They should also sum to zero over any one atom, since moving the whole crystal costs nothing. The cut-off breaks that rule slightly, and restoring it changed them by 1.05%.

#### Widths

A mode decays into two others, or merges with one, at a rate given by the golden rule, and its width is that rate over 2π. The sum runs over a mesh of 216 wave vectors, of which 109 are distinct, with tetrahedra for the conservation of energy. Natural isotopes add a width that doesn't depend on temperature. Widths here are full widths in THz, and a lifetime is τ = 1/(2π × width). These are the optical modes at Γ. The rule fails for a mode that is wider than its frequency, and overstates the isotopes' width in a flat branch. No separate long-range electric term is added to the phonons, so the splitting of longitudinal from transverse optical modes is missing at Γ and rough near it.

| Mode | THz | Width at 100 K | 300 K | 600 K | From isotopes | Lifetime at 300 K (ps) |
| --- | --- | --- | --- | --- | --- | --- |
| 4 | 0.57 | 0.0122 | 0.0388 | 0.0780 | 0.0000 | 4.11 |
| 5 | 0.72 | 0.0110 | 0.0357 | 0.0721 | 0.0000 | 4.46 |
| 6 | 1.25 | 0.0200 | 0.0655 | 0.1324 | 0.0000 | 2.43 |
| 7 | 1.41 | 0.0259 | 0.0849 | 0.1716 | 0.0000 | 1.88 |
| 8 | 1.56 | 0.0392 | 0.1264 | 0.2552 | 0.0000 | 1.26 |
| 9 | 1.80 | 0.0287 | 0.0969 | 0.1968 | 0.0000 | 1.64 |
| 10 | 2.20 | 0.0393 | 0.1336 | 0.2731 | 0.0000 | 1.19 |
| 11 | 2.29 | 0.0575 | 0.1907 | 0.3863 | 0.0001 | 0.834 |
| 12 | 2.49 | 0.0549 | 0.1800 | 0.3643 | 0.0001 | 0.884 |
| 13 | 2.68 | 0.0499 | 0.1666 | 0.3380 | 0.0000 | 0.955 |
| 14 | 2.78 | 0.0863 | 0.2937 | 0.5977 | 0.0000 | 0.542 |
| 15 | 3.18 | 0.0489 | 0.1728 | 0.3544 | 0.0000 | 0.921 |
| 16 | 3.38 | 0.0577 | 0.2005 | 0.4101 | 0.0000 | 0.794 |
| 17 | 3.58 | 0.0491 | 0.1785 | 0.3676 | 0.0000 | 0.891 |
| 18 | 3.79 | 0.0636 | 0.2164 | 0.4423 | 0.0000 | 0.735 |
| 19 | 4.01 | 0.0880 | 0.2851 | 0.5779 | 0.0000 | 0.558 |
| 20 | 4.17 | 0.0855 | 0.3049 | 0.6323 | 0.0000 | 0.522 |
| 21 | 4.23 | 0.0293 | 0.0938 | 0.1911 | 0.0001 | 1.69 |
| 22 | 4.47 | 0.1159 | 0.4351 | 0.9037 | 0.0000 | 0.366 |
| 23 | 4.69 | 0.0589 | 0.2192 | 0.4537 | 0.0000 | 0.726 |
| 24 | 4.77 | 0.0570 | 0.2123 | 0.4406 | 0.0000 | 0.750 |
| 25 | 4.95 | 0.0604 | 0.2206 | 0.4547 | 0.0000 | 0.721 |
| 26 | 5.21 | 0.0567 | 0.2090 | 0.4340 | 0.0000 | 0.762 |
| 27 | 5.48 | 0.0955 | 0.3370 | 0.6951 | 0.0001 | 0.472 |
| 28 | 5.69 | 0.0877 | 0.2961 | 0.6090 | 0.0000 | 0.538 |
| 29 | 5.96 | 0.0542 | 0.2276 | 0.4877 | 0.0007 | 0.697 |
| 30 | 6.13 | 0.0435 | 0.1443 | 0.2965 | 0.0006 | 1.10 |
| 31 | 6.34 | 0.0733 | 0.2586 | 0.5391 | 0.0000 | 0.616 |
| 32 | 6.35 | 0.1042 | 0.3374 | 0.6896 | 0.0000 | 0.472 |
| 33 | 6.57 | 0.0743 | 0.2244 | 0.4531 | 0.0002 | 0.709 |
| 34 | 6.76 | 0.0728 | 0.2411 | 0.4945 | 0.0000 | 0.660 |
| 35 | 7.03 | 0.0442 | 0.1533 | 0.3168 | 0.0003 | 1.04 |
| 36 | 7.24 | 0.0692 | 0.2430 | 0.5046 | 0.0000 | 0.655 |
| 37 | 7.31 | 0.0350 | 0.1222 | 0.2529 | 0.0006 | 1.30 |
| 38 | 7.60 | 0.0767 | 0.2223 | 0.4484 | 0.0003 | 0.715 |
| 39 | 7.71 | 0.0756 | 0.2655 | 0.5519 | 0.0000 | 0.599 |
| 40 | 7.88 | 0.0620 | 0.2023 | 0.4155 | 0.0000 | 0.787 |
| 41 | 8.09 | 0.1248 | 0.3498 | 0.7010 | 0.0001 | 0.455 |
| 42 | 8.32 | 0.1248 | 0.3709 | 0.7498 | 0.0000 | 0.429 |
| 43 | 8.48 | 0.1148 | 0.3593 | 0.7350 | 0.0000 | 0.443 |
| 44 | 8.64 | 0.1211 | 0.3609 | 0.7316 | 0.0000 | 0.441 |
| 45 | 8.87 | 0.1196 | 0.3725 | 0.7651 | 0.0000 | 0.427 |
| 46 | 9.03 | 0.0704 | 0.1988 | 0.4018 | 0.0000 | 0.801 |
| 47 | 9.09 | 0.1767 | 0.4613 | 0.9135 | 0.0000 | 0.345 |
| 48 | 9.19 | 0.1381 | 0.3845 | 0.7720 | 0.0000 | 0.414 |
| 49 | 9.26 | 0.0728 | 0.2045 | 0.4082 | 0.0000 | 0.778 |
| 50 | 9.47 | 0.0658 | 0.1686 | 0.3336 | 0.0000 | 0.944 |
| 51 | 9.75 | 0.1054 | 0.2917 | 0.5862 | 0.0000 | 0.546 |
| 52 | 9.87 | 0.1519 | 0.3896 | 0.7727 | 0.0000 | 0.408 |
| 53 | 10.13 | 0.1602 | 0.5024 | 1.0240 | 0.0000 | 0.317 |
| 54 | 10.23 | 0.1022 | 0.2728 | 0.5434 | 0.0000 | 0.583 |
| 55 | 10.75 | 0.1389 | 0.3804 | 0.7628 | 0.0000 | 0.418 |
| 56 | 11.45 | 0.0644 | 0.1522 | 0.2955 | 0.0000 | 1.05 |
| 57 | 12.43 | 0.3393 | 0.9354 | 1.8752 | 0.0000 | 0.170 |
| 58 | 12.45 | 0.2309 | 0.5278 | 1.0254 | 0.0007 | 0.301 |
| 59 | 13.14 | 0.4026 | 0.9742 | 1.9099 | 0.0010 | 0.163 |
| 60 | 13.25 | 0.3789 | 0.9732 | 1.9234 | 0.0002 | 0.164 |
| 61 | 13.35 | 0.3550 | 0.9227 | 1.8344 | 0.0000 | 0.172 |
| 62 | 13.77 | 0.3634 | 0.8522 | 1.6737 | 0.0000 | 0.187 |
| 63 | 13.89 | 0.1978 | 0.5209 | 1.0368 | 0.0000 | 0.306 |
| 64 | 15.81 | 0.1011 | 0.2214 | 0.4236 | 0.0047 | 0.704 |
| 65 | 16.60 | 0.0919 | 0.2005 | 0.3846 | 0.0009 | 0.790 |
| 66 | 16.70 | 0.3238 | 0.6523 | 1.2413 | 0.0001 | 0.244 |
| 67 | 16.93 | 0.2623 | 0.5479 | 1.0487 | 0.0000 | 0.290 |
| 68 | 17.17 | 0.1104 | 0.2267 | 0.4274 | 0.0002 | 0.701 |
| 69 | 17.41 | 0.2687 | 0.5554 | 1.0563 | 0.0000 | 0.287 |
| 70 | 17.57 | 0.0309 | 0.0738 | 0.1494 | 0.0000 | 2.16 |
| 71 | 19.44 | 0.3380 | 0.6005 | 1.0957 | 0.0000 | 0.265 |
| 72 | 20.83 | 0.1113 | 0.1955 | 0.3575 | 0.0000 | 0.814 |
| 73 | 21.18 | 0.0152 | 0.0454 | 0.0928 | 0.0000 | 3.51 |
| 74 | 21.86 | 0.0407 | 0.0764 | 0.1413 | 0.0000 | 2.08 |
| 75 | 22.48 | 0.0217 | 0.0496 | 0.0956 | 0.0001 | 3.20 |
| 76 | 22.59 | 0.0270 | 0.0687 | 0.1352 | 0.0001 | 2.31 |
| 77 | 22.81 | 0.0455 | 0.0830 | 0.1519 | 0.0001 | 1.92 |
| 78 | 23.21 | 0.0418 | 0.0960 | 0.1848 | 0.0000 | 1.66 |
| 79 | 23.51 | 0.0420 | 0.0854 | 0.1603 | 0.0000 | 1.86 |
| 80 | 24.69 | 0.0800 | 0.1302 | 0.2290 | 0.0001 | 1.22 |
| 81 | 25.36 | 0.0498 | 0.0840 | 0.1489 | 0.0000 | 1.89 |

Over the whole mesh at 300 K, with the branches numbered by frequency and the means weighted by heat capacity:

| Branch | Mean THz | Heat capacity (kJ/(m³ K)) | Mean speed (km/s) | Mean width (THz) | Particle conductivity (mW/(m K)) |
| --- | --- | --- | --- | --- | --- |
| 1 | 0.87 | 37.2 | 0.929 | 0.0666 | 64.6 |
| 2 | 1.10 | 37.2 | 0.772 | 0.0612 | 72.0 |
| 3 | 1.23 | 37.2 | 0.794 | 0.0671 | 54.5 |
| 4 | 1.41 | 37.3 | 0.828 | 0.0744 | 35.0 |
| 5 | 1.56 | 37.2 | 0.927 | 0.0987 | 37.3 |
| 6 | 1.71 | 37.2 | 0.722 | 0.1111 | 19.3 |
| 7 | 1.92 | 37.1 | 0.724 | 0.1094 | 14.2 |
| 8 | 2.06 | 37.1 | 0.728 | 0.1232 | 15.7 |
| 9 | 2.24 | 37.0 | 0.641 | 0.1387 | 9.0 |
| 10 | 2.40 | 37.0 | 0.557 | 0.1642 | 5.2 |
| 11 | 2.54 | 36.9 | 0.538 | 0.1648 | 5.0 |
| 12 | 2.69 | 36.9 | 0.537 | 0.1693 | 4.7 |
| 13 | 2.83 | 36.8 | 0.577 | 0.1684 | 5.4 |
| 14 | 3.01 | 36.7 | 0.643 | 0.1515 | 7.9 |
| 15 | 3.18 | 36.6 | 0.543 | 0.1715 | 5.4 |
| 16 | 3.42 | 36.5 | 0.550 | 0.1743 | 5.0 |
| 17 | 3.59 | 36.4 | 0.606 | 0.1837 | 6.2 |
| 18 | 3.76 | 36.3 | 0.470 | 0.1988 | 2.8 |
| 19 | 3.93 | 36.2 | 0.392 | 0.2203 | 2.4 |
| 20 | 4.04 | 36.2 | 0.249 | 0.2220 | 0.9 |
| 21 | 4.13 | 36.1 | 0.257 | 0.2236 | 0.9 |
| 22 | 4.34 | 36.0 | 0.684 | 0.2271 | 6.7 |
| 23 | 4.47 | 35.9 | 0.690 | 0.2218 | 6.7 |
| 24 | 4.63 | 35.8 | 0.639 | 0.2239 | 10.1 |
| 25 | 4.90 | 35.6 | 0.896 | 0.2547 | 10.2 |
| 26 | 5.09 | 35.4 | 0.733 | 0.2372 | 8.6 |
| 27 | 5.35 | 35.2 | 0.756 | 0.2482 | 7.8 |
| 28 | 5.60 | 35.0 | 0.846 | 0.2595 | 8.0 |
| 29 | 5.81 | 34.9 | 0.623 | 0.2759 | 3.7 |
| 30 | 5.99 | 34.7 | 0.664 | 0.2719 | 5.1 |
| 31 | 6.23 | 34.5 | 0.487 | 0.2599 | 3.6 |
| 32 | 6.37 | 34.4 | 0.400 | 0.2630 | 2.7 |
| 33 | 6.56 | 34.2 | 0.487 | 0.2496 | 2.6 |
| 34 | 6.78 | 34.0 | 0.457 | 0.2550 | 2.6 |
| 35 | 6.93 | 33.8 | 0.571 | 0.2433 | 3.4 |
| 36 | 7.12 | 33.6 | 0.447 | 0.2065 | 2.4 |
| 37 | 7.31 | 33.5 | 0.461 | 0.2780 | 1.7 |
| 38 | 7.47 | 33.3 | 0.337 | 0.2628 | 1.1 |
| 39 | 7.67 | 33.1 | 0.442 | 0.2561 | 1.7 |
| 40 | 7.77 | 33.0 | 0.460 | 0.2270 | 1.9 |
| 41 | 7.96 | 32.8 | 0.424 | 0.3066 | 1.5 |
| 42 | 8.17 | 32.5 | 0.421 | 0.2962 | 1.6 |
| 43 | 8.36 | 32.3 | 0.398 | 0.3363 | 1.0 |
| 44 | 8.69 | 32.0 | 0.628 | 0.3337 | 2.7 |
| 45 | 9.04 | 31.5 | 0.472 | 0.2629 | 2.0 |
| 46 | 9.14 | 31.4 | 0.330 | 0.2228 | 1.2 |
| 47 | 9.31 | 31.2 | 0.402 | 0.2611 | 1.9 |
| 48 | 9.42 | 31.1 | 0.318 | 0.2525 | 1.0 |
| 49 | 9.53 | 31.0 | 0.290 | 0.2738 | 0.8 |
| 50 | 9.66 | 30.8 | 0.602 | 0.3147 | 3.9 |
| 51 | 9.86 | 30.6 | 0.486 | 0.3320 | 2.5 |
| 52 | 10.08 | 30.3 | 0.777 | 0.3736 | 5.2 |
| 53 | 10.33 | 30.0 | 0.921 | 0.4309 | 5.0 |
| 54 | 10.54 | 29.7 | 1.194 | 0.4503 | 8.2 |
| 55 | 10.86 | 29.3 | 1.184 | 0.4835 | 8.7 |
| 56 | 11.37 | 28.6 | 0.337 | 0.2252 | 1.3 |
| 57 | 11.76 | 28.1 | 1.519 | 0.8441 | 4.9 |
| 58 | 12.05 | 27.7 | 2.040 | 0.5969 | 13.4 |
| 59 | 12.61 | 27.0 | 1.514 | 0.8017 | 5.7 |
| 60 | 12.84 | 26.6 | 1.700 | 0.8152 | 6.9 |
| 61 | 13.68 | 25.5 | 0.274 | 1.0150 | 0.2 |
| 62 | 14.69 | 24.1 | 1.442 | 0.5977 | 5.2 |
| 63 | 14.94 | 23.7 | 1.580 | 0.7017 | 5.9 |
| 64 | 15.72 | 22.7 | 0.819 | 0.3696 | 3.2 |
| 65 | 16.07 | 22.2 | 1.522 | 0.5608 | 7.9 |
| 66 | 16.66 | 21.4 | 1.867 | 0.5022 | 11.7 |
| 67 | 17.23 | 20.6 | 0.914 | 0.2815 | 4.9 |
| 68 | 17.48 | 20.3 | 1.113 | 0.2637 | 6.0 |
| 69 | 17.86 | 19.8 | 0.502 | 0.1480 | 2.5 |
| 70 | 18.61 | 18.8 | 2.006 | 0.6248 | 7.7 |
| 71 | 19.42 | 17.7 | 1.188 | 0.5583 | 3.6 |
| 72 | 20.83 | 16.0 | 0.109 | 0.1633 | 0.1 |
| 73 | 21.18 | 15.6 | 0.087 | 0.0375 | 0.2 |
| 74 | 21.82 | 14.8 | 0.145 | 0.0963 | 0.3 |
| 75 | 22.59 | 13.9 | 0.682 | 0.0631 | 10.2 |
| 76 | 22.84 | 13.6 | 0.593 | 0.0703 | 6.5 |
| 77 | 23.25 | 13.2 | 0.623 | 0.0878 | 4.8 |
| 78 | 23.59 | 12.8 | 0.720 | 0.0940 | 5.1 |
| 79 | 24.19 | 12.2 | 0.745 | 0.1136 | 7.4 |
| 80 | 24.73 | 11.7 | 0.622 | 0.1249 | 2.5 |
| 81 | 25.08 | 11.3 | 0.413 | 0.0918 | 1.4 |

The heat capacity comes to 2.41 MJ/(m³ K), and the last column to 0.641 W/(m K). The mean mode moves at 0.70 km/s and has a width of 0.27 THz, against a mean spacing between branches of 25.35/81 = 0.31 THz. Weighted by the particle conductivity, the median speed is 1.63 km/s, the median lifetime 1.7 ps and the median mean free path 1.9 nm.

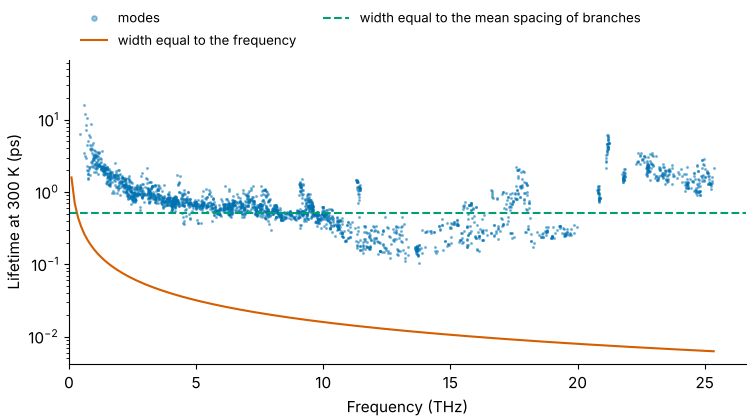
The lifetimes at 300 K of 2,500 modes of S165, picked at random from the mesh's distinct wave vectors. Modes below the dashed line overlap their neighbours, as do some above it where branches crowd. Below the solid line a mode would hardly oscillate, and none of those drawn lies there.

#### The conductivity

Conductivities are in W/(m K). x, y and z are the Cartesian axes in which the conventional cell's unit vectors are a = (1.000, 0.000, 0.000), b = (−0.016, 1.000, −0.001), c = (−0.046, −0.142, 0.989).

| T (K) | xx | yy | zz | yz | xz | xy | Mean as particles | Mean between branches | Mean in total | Width ÷ frequency, capped at 100%, mean by heat capacity |
| --- | --- | --- | --- | --- | --- | --- | --- | --- | --- | --- |
| 50 | 4.171 | 3.623 | 0.801 | 0.133 | 0.059 | 0.199 | 2.831 | 0.034 | 2.865 | 0.7% |
| 100 | 2.291 | 2.110 | 0.388 | 0.059 | 0.022 | 0.057 | 1.468 | 0.128 | 1.596 | 1.5% |
| 150 | 1.790 | 1.718 | 0.300 | 0.040 | 0.013 | 0.004 | 1.053 | 0.216 | 1.269 | 2.3% |
| 200 | 1.577 | 1.555 | 0.275 | 0.032 | 0.009 | −0.025 | 0.852 | 0.283 | 1.136 | 3.0% |
| 300 | 1.376 | 1.392 | 0.277 | 0.025 | 0.004 | −0.045 | 0.641 | 0.374 | 1.015 | 4.3% |
| 400 | 1.262 | 1.290 | 0.296 | 0.022 | 0.002 | −0.046 | 0.517 | 0.432 | 0.949 | 5.6% |
| 500 | 1.183 | 1.214 | 0.319 | 0.021 | 0.001 | −0.042 | 0.432 | 0.474 | 0.905 | 6.9% |
| 600 | 1.126 | 1.157 | 0.342 | 0.020 | 0.000 | −0.037 | 0.369 | 0.506 | 0.875 | 8.2% |
| 750 | 1.067 | 1.096 | 0.376 | 0.019 | −0.001 | −0.031 | 0.303 | 0.543 | 0.846 | 10.2% |
| 900 | 1.027 | 1.054 | 0.407 | 0.019 | −0.002 | −0.026 | 0.256 | 0.574 | 0.830 | 12.2% |

At 300 K the principal values are 0.277, 1.34 and 1.43, and the terms between branches give 37% of the mean. From 300 to 600 K the mean goes as T to the power −0.21, where particles with a classical heat capacity would give −1. The value at 50 K hangs on few modes, and is the least sure.

With the heat capacity C, the mean conductivity gives the diffusivity κ/C, which sets how fast a change of temperature spreads, and the effusivity √(κC), which sets how much heat a surface takes up.

| T (K) | κ (W/(m K)) | C (MJ/(m³ K)) | Diffusivity (mm²/s) | Effusivity (W √s/(m² K)) |
| --- | --- | --- | --- | --- |
| 100 | 1.60 | 1.21 | 1.32 | 1390 |
| 300 | 1.02 | 2.41 | 0.422 | 1560 |
| 600 | 0.875 | 2.83 | 0.309 | 1570 |

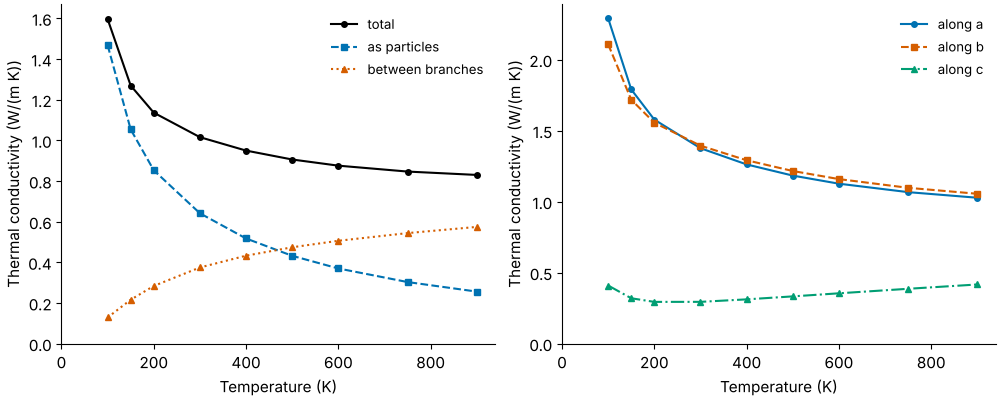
The lattice's thermal conductivity of S165, from the first run (on a mesh, with Lorentzian lines), as the mean over directions with its two parts (left), and in total along the conventional cell's axes (right).

#### Which phonons carry it

| Frequency (THz) | Particle conductivity at 300 K (mW/(m K)) |
| --- | --- |
| 0.00 to 1.27 | 238.4 |
| 1.27 to 2.54 | 89.7 |
| 2.54 to 3.80 | 40.5 |
| 3.80 to 5.07 | 41.6 |
| 5.07 to 6.34 | 35.3 |
| 6.34 to 7.61 | 15.6 |
| 7.61 to 8.88 | 9.8 |
| 8.88 to 10.15 | 16.0 |
| 10.15 to 11.41 | 25.6 |
| 11.41 to 12.68 | 25.0 |
| 12.68 to 13.95 | 6.3 |
| 13.95 to 15.22 | 9.0 |
| 15.22 to 16.49 | 13.1 |
| 16.49 to 17.75 | 23.8 |
| 17.75 to 19.02 | 9.8 |
| 19.02 to 20.29 | 2.7 |
| 20.29 to 21.56 | 0.3 |
| 21.56 to 22.83 | 12.1 |
| 22.83 to 24.10 | 19.7 |
| 24.10 to 25.36 | 6.5 |

| Mean free path up to (nm) | Share of the particle conductivity |
| --- | --- |
| 0.12 | 0.2% |
| 0.24 | 1.8% |
| 0.48 | 10.1% |
| 0.96 | 29.8% |
| 1.9 | 50.2% |
| 3.9 | 63.1% |
| 7.7 | 77.1% |
| 15 | 84.8% |
| 31 | 95.8% |

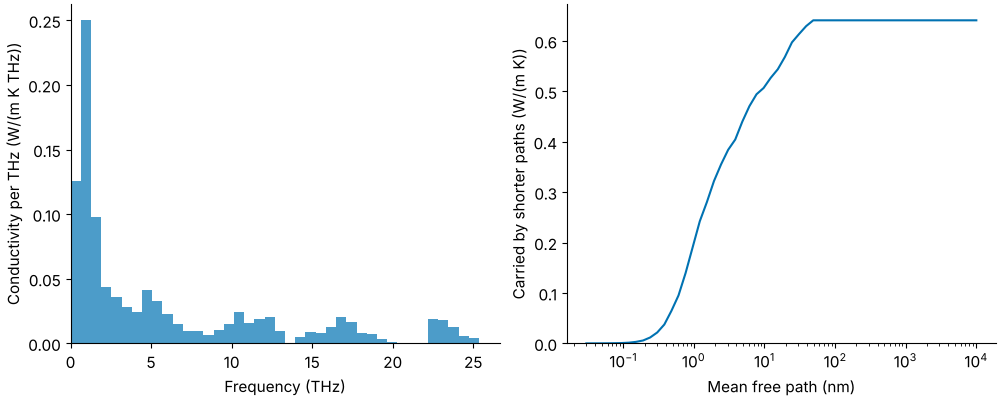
Which phonons of S165 carry the particle part of the conductivity at 300 K, by frequency (left) and accumulated over mean free path (right). Half of it comes from under 2.3 THz, and half from paths shorter than 1.9 nm.

Walls a distance L apart add a rate of about v/L to each mode. This is the mean conductivity with them, taking the terms between branches as unchanged, beside that of an isotopically pure crystal.

| T (K) | Large crystal | L = 10 nm | L = 30 nm | L = 100 nm | L = 1,000 nm | No isotopes |
| --- | --- | --- | --- | --- | --- | --- |
| 100 | 1.60 | 0.780 | 1.06 | 1.32 | 1.55 | 1.60 |
| 300 | 1.02 | 0.845 | 0.928 | 0.981 | 1.01 | 1.02 |
| 600 | 0.875 | 0.815 | 0.848 | 0.866 | 0.874 | 0.875 |

#### Convergence

At 300 K, as means over directions in W/(m K):

| Run | Wave vectors | Range of the constants (Å) | As particles | Between branches | Total |
| --- | --- | --- | --- | --- | --- |
| Main | 216 | 5.10 | 0.641 | 0.374 | 1.015 |
| Coarser mesh | 84 | 5.10 | 0.580 | 0.382 | 0.962 |
| Coarser mesh and shorter range | 84 | 4.19 | 0.544 | 0.387 | 0.931 |

The runs' differences give an error bar on the mean at 300 K. Where the finer mesh gives more, what a mesh misses is taken to go as its spacing.

| Source | Arithmetic | Change (W/(m K)) |
| --- | --- | --- |
| Mesh, carried on to an endless one | (1.015 − 0.962)/(∛(216/84) − 1) | 0.143 |
| Range of the constants | 0.931 − 0.962 | −0.031 |

The root of the sum of their squares is 0.146 W/(m K).

A finite mesh misses the longest sound waves, and relaxation times treat collisions that keep the crystal momentum as if they resisted the flow. Both tend to make the value too low, and leaving out four-phonon scattering and defects makes it too high.

### The polymorph's values

At 300 K the mean is 1.02 ± 0.15 W/(m K). That bar is the mean's alone, and covers the mesh and the range of the third-order constants, but those constants weren't tested against DFT for S165. It doesn't cover the harmonic supercell's size, four-phonon scattering, the shift of frequencies with temperature or defects, which may matter more.

At 300 K S165 conducts 1.38, 1.39 and 0.294 W/(m K) along its conventional axes a, b and c. Half of its particle part comes from mean free paths under 1.9 nm, and grains of 30 nm would bring the mean down to 0.928 W/(m K).

The formula for the coherence counts beating within one layer, chain or molecular unit as flow, even where no force joins that unit to the next. So it can overstate the conductivity across weak bonds, and with it the mean, which the bar doesn't cover. With the force constants interpolated between the supercell's own wave vectors, S165 has imaginary modes down to 0.21i THz, which are left out of any sum that meets them. At q = (−1/19, −2/19, 2/19) in the conventional cell's reciprocal axes, interpolation gives 0.21i THz, and a supercell that holds that wave vector gives 0.28 THz. So that mode is an artefact of the interpolation. The potential has no spins, so magnetic order, its heat capacity and its coupling to the lattice are left out. In S165 50% of the rms force at 600 K isn't harmonic, so its values at that temperature and above are rough. No separate long-range electric term is added to the phonons, so the splitting of longitudinal from transverse optical modes is missing at Γ and rough near it. The values are for a perfect crystal, and assume that the phase survives at each temperature.



## Inelastic neutron scattering of polymorph S165

The phonons here are calculated in the learned interatomic potential that was used for the structure search.

A neutron that creates a phonon loses that phonon's energy, so the scattering at each momentum transfer Q maps the spectrum. For one mode of angular frequency ω and eigenvector e, the strength is |Σ b·exp(−Q·U·Q/2)·(Q·e)/√m|²·(n + 1)·ħ/(2ω). Σ runs over the primitive cell's N atoms, b is the natural element's coherent scattering length in pymatgen's table, U the atom's mean square displacement, m its mass and n the mode's occupation. The dynamical matrix is taken at Q with the atoms' positions in its phases, so e already holds the phase factor through which the atoms interfere. S(Q, E) is the sum of the strengths in an energy bin, averaged over the directions of Q, and divided by N and by the bin's width. Modes under 0.1 THz are left out.

### Polymorph S165

The phonons are the learned potential's, from a supercell of 2592 atoms. In each of 40 shells of Q, 0.25 1/Å thick, 100 vectors were drawn at random. The table gives S(Q, E) in thousandths of fm² per meV and atom, averaged over ranges of Q in 1/Å. Empty rows are skipped. Below the optical modes the scattering comes from few of the vectors, and is the least sure. Warming fills the low modes, but its thermal factor also weakens every one-phonon line, so the warm spectrum can lie under the cold one at high energies.

| Energy (meV) | 20 K, Q 0 to 2 | 20 K, Q 2 to 4 | 20 K, Q 4 to 6 | 20 K, Q 6 to 8 | 20 K, Q 8 to 10 | 300 K, Q 2 to 10 |
| --- | --- | --- | --- | --- | --- | --- |
| 0.0 to 2.6 | 0.7 | 19.4 | 62.1 | 63.8 | 144.0 | 280.3 |
| 2.6 to 5.2 | 3.7 | 63.0 | 157.9 | 261.7 | 362.3 | 445.1 |
| 5.2 to 7.8 | 3.7 | 72.3 | 157.4 | 249.1 | 342.1 | 279.2 |
| 7.8 to 10.4 | 3.1 | 52.3 | 118.8 | 203.6 | 280.3 | 181.5 |
| 10.4 to 13.0 | 2.5 | 37.7 | 87.5 | 144.9 | 195.5 | 113.3 |
| 13.0 to 15.6 | 1.8 | 29.3 | 71.5 | 116.9 | 150.9 | 78.3 |
| 15.6 to 18.2 | 2.4 | 34.1 | 81.2 | 136.2 | 180.6 | 81.2 |
| 18.2 to 20.8 | 1.7 | 20.7 | 46.6 | 81.1 | 114.6 | 49.8 |
| 20.8 to 23.4 | 1.4 | 13.1 | 31.8 | 57.2 | 78.1 | 33.0 |
| 23.4 to 26.0 | 1.6 | 14.6 | 38.2 | 64.7 | 91.3 | 34.0 |
| 26.0 to 28.6 | 2.2 | 16.4 | 41.2 | 70.6 | 98.7 | 31.8 |
| 28.6 to 31.2 | 2.3 | 14.8 | 35.7 | 63.3 | 85.6 | 27.7 |
| 31.2 to 33.8 | 2.9 | 13.8 | 35.3 | 62.0 | 86.0 | 24.6 |
| 33.8 to 36.3 | 1.7 | 7.8 | 19.2 | 31.9 | 46.7 | 13.5 |
| 36.3 to 38.9 | 2.4 | 10.2 | 28.2 | 50.5 | 66.5 | 17.7 |
| 38.9 to 41.5 | 3.3 | 12.0 | 31.3 | 53.9 | 75.6 | 18.3 |
| 41.5 to 44.1 | 1.8 | 6.9 | 17.7 | 31.9 | 46.5 | 13.3 |
| 44.1 to 46.7 | 0.7 | 2.8 | 6.6 | 12.5 | 14.4 | 5.1 |
| 46.7 to 49.3 | 1.4 | 5.3 | 14.2 | 25.9 | 34.8 | 9.0 |
| 49.3 to 51.9 | 0.5 | 2.8 | 6.9 | 13.1 | 17.9 | 5.8 |
| 51.9 to 54.5 | 0.4 | 2.8 | 6.9 | 11.8 | 17.8 | 5.5 |
| 54.5 to 57.1 | 0.4 | 2.7 | 7.2 | 12.9 | 19.1 | 5.1 |
| 57.1 to 59.7 | 0.1 | 0.8 | 2.5 | 4.8 | 6.6 | 2.1 |
| 59.7 to 62.3 | 0.2 | 1.5 | 4.4 | 7.5 | 10.1 | 3.5 |
| 62.3 to 64.9 | 0.3 | 2.6 | 6.4 | 10.9 | 16.2 | 5.0 |
| 64.9 to 67.5 | 0.4 | 2.8 | 7.4 | 13.0 | 20.0 | 5.8 |
| 67.5 to 70.1 | 0.3 | 1.6 | 4.2 | 6.7 | 12.1 | 3.4 |
| 70.1 to 72.7 | 0.7 | 3.5 | 9.2 | 14.9 | 23.2 | 7.0 |
| 72.7 to 75.3 | 0.4 | 2.9 | 6.8 | 11.2 | 17.1 | 4.2 |
| 75.3 to 77.9 | 0.2 | 0.9 | 2.2 | 3.5 | 5.7 | 1.6 |
| 77.9 to 80.5 | 0.3 | 1.0 | 2.8 | 5.1 | 6.4 | 2.0 |
| 80.5 to 83.1 | 0.2 | 0.8 | 2.1 | 4.0 | 5.2 | 1.6 |
| 85.7 to 88.3 | 0.9 | 2.9 | 8.1 | 13.3 | 19.1 | 3.7 |
| 88.3 to 90.9 | 0.2 | 1.2 | 3.3 | 5.8 | 8.2 | 2.0 |
| 90.9 to 93.5 | 0.1 | 0.5 | 1.3 | 2.2 | 3.0 | 0.6 |
| 93.5 to 96.1 | 0.3 | 1.9 | 4.9 | 8.8 | 12.2 | 2.2 |
| 96.1 to 98.7 | 0.2 | 1.7 | 4.5 | 7.3 | 10.5 | 2.0 |
| 98.7 to 101.3 | 0.1 | 0.9 | 2.2 | 3.9 | 5.7 | 1.0 |
| 101.3 to 103.9 | 0.2 | 1.5 | 3.6 | 6.3 | 8.3 | 1.6 |
| 103.9 to 106.4 | 0.1 | 0.4 | 1.0 | 1.7 | 2.6 | 0.4 |

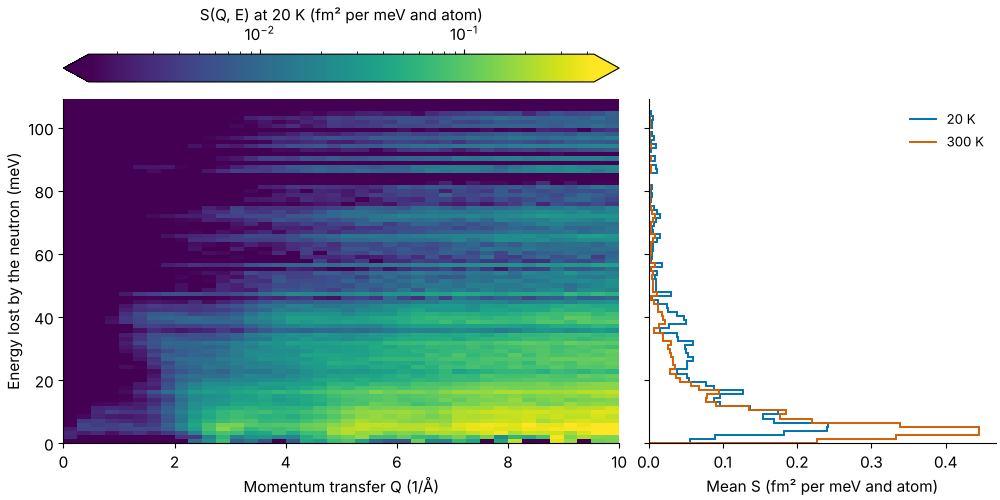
The coherent one-phonon scattering by a powder of S165 at 20 K (left, on a logarithmic scale), and its mean over Q from 2 to 10 1/Å at two temperatures (right). The speckle comes from sampling 100 vectors in each shell of Q.

These are the peaks of the mean spectrum at 20 K. A peak is a bin, 1.30 meV wide, that stands over three combined standard errors above the dip between it and any higher one. The search starts after the first bin that lies wholly above 0.1 THz, and at most the ten highest are listed.

| Energy (meV) | THz | S (fm² per meV and atom) | Standard error of S over ten batches of directions |
| --- | --- | --- | --- |
| 5.8 | 1.41 | 0.2421 | ±0.0050 |
| 9.7 | 2.35 | 0.1738 | ±0.0016 |
| 16.2 | 3.92 | 0.1276 | ±0.0019 |
| 26.6 | 6.43 | 0.0603 | ±0.0011 |
| 31.8 | 7.69 | 0.0595 | ±0.0009 |
| 38.3 | 9.26 | 0.0501 | ±0.0010 |
| 47.4 | 11.46 | 0.0296 | ±0.0007 |
| 56.5 | 13.65 | 0.0176 | ±0.0003 |
| 65.6 | 15.85 | 0.0149 | ±0.0004 |
| 72.0 | 17.42 | 0.0150 | ±0.0005 |

### Limits

As a test, six supercells were drawn from the harmonic phonons' own distribution of displacements, with zero-point motion. This is the rms force that the harmonic constants miss in them, as a share of the whole, at the first of 100, 300 and 600 K where it passes 40%. The test's supercell is smaller than the phonons', and has harmonic constants of its own. A large share need not shift an element's mean frequency much.

| T (K) | All atoms of S165 | F | V | Mn | Pd |
| --- | --- | --- | --- | --- | --- |
| 600 | 50% | 56% | 44% | 35% | 32% |

The bars cover the sampling alone. Incoherent scattering, absorption, scattering by several phonons and the modes' widths are left out, as is which Q and E an instrument can reach. With the force constants interpolated between the supercell's own wave vectors, S165 has imaginary modes down to 0.21i THz, which are left out of any sum that meets them. At q = (−1/19, −2/19, 2/19) in the conventional cell's reciprocal axes, interpolation gives 0.21i THz, and a supercell that holds that wave vector gives 0.28 THz. So that mode is an artefact of the interpolation. In S165 50% of the rms force at 600 K isn't harmonic, so its values at that temperature and above are rough. No separate long-range electric term is added to the phonons, so the splitting of longitudinal from transverse optical modes is missing at Γ and rough near it. The potential has no spins, and magnetic scattering is left out.

## Local structure and the atoms' vibrations of polymorph S165

The phonons here are calculated in the learned interatomic potential that was used for the structure search.

Total scattering and X-ray absorption fine structure see distances between atoms, blurred by vibration. Neighbours tend to move together, so the blur is less than their separate motions would give. For two atoms joined by the unit vector d, the mean square relative displacement is σ² = d·U₁·d + d·U₂·d − 2⟨(d·u₁)(d·u₂)⟩, where U is an atom's own mean square displacement and the last term is summed over all the phonons with their phases.

### Polymorph S165

The phonons are the learned potential's, from a supercell of 2592 atoms and a mesh of 12×12×4 wave vectors. Distances are those of its static structure, with no thermal expansion.

#### Near contacts

Each row is a set of contacts that symmetry makes equal, in the first shell of its two elements. Two elements are listed if their shortest distance is within 1.25 times the larger of their nearest-neighbour distances. A shell ends at the widest gap in their distances that begins within 1.35 times the shortest. σ² is in Å². The last column is the share of the two atoms' separate motion at 300 K that their moving together removes.

| Pair | Length (Å) | In the primitive cell | σ² at 20 K | σ² at 100 K | σ² at 200 K | σ² at 300 K | σ² at 450 K | σ² at 600 K | Correlation |
| --- | --- | --- | --- | --- | --- | --- | --- | --- | --- |
| V–F | 1.680 | 1 | 0.0015 | 0.0015 | 0.0015 | 0.0016 | 0.0017 | 0.0020 | 96% |
| V–F | 1.682 | 1 | 0.0015 | 0.0015 | 0.0015 | 0.0016 | 0.0018 | 0.0021 | 96% |
| V–F | 1.697 | 1 | 0.0016 | 0.0016 | 0.0016 | 0.0017 | 0.0019 | 0.0022 | 96% |
| V–F | 1.702 | 1 | 0.0016 | 0.0016 | 0.0016 | 0.0017 | 0.0020 | 0.0023 | 96% |
| V–F | 1.720 | 1 | 0.0016 | 0.0016 | 0.0017 | 0.0018 | 0.0020 | 0.0024 | 97% |
| V–F | 1.722 | 1 | 0.0016 | 0.0017 | 0.0017 | 0.0018 | 0.0020 | 0.0024 | 95% |
| V–F | 1.722 | 1 | 0.0016 | 0.0016 | 0.0017 | 0.0018 | 0.0020 | 0.0024 | 96% |
| V–F | 1.728 | 1 | 0.0017 | 0.0017 | 0.0017 | 0.0018 | 0.0021 | 0.0024 | 96% |
| V–F | 1.749 | 1 | 0.0018 | 0.0018 | 0.0018 | 0.0020 | 0.0023 | 0.0027 | 95% |
| V–F | 1.749 | 1 | 0.0018 | 0.0018 | 0.0018 | 0.0019 | 0.0023 | 0.0027 | 96% |
| V–F | 1.849 | 1 | 0.0022 | 0.0023 | 0.0025 | 0.0028 | 0.0035 | 0.0044 | 87% |
| V–F | 1.859 | 1 | 0.0023 | 0.0024 | 0.0026 | 0.0030 | 0.0038 | 0.0047 | 87% |
| V–F | 1.863 | 1 | 0.0023 | 0.0023 | 0.0026 | 0.0030 | 0.0038 | 0.0047 | 87% |
| V–F | 1.869 | 1 | 0.0023 | 0.0024 | 0.0026 | 0.0031 | 0.0039 | 0.0049 | 86% |
| V–F | 1.943 | 1 | 0.0030 | 0.0032 | 0.0039 | 0.0049 | 0.0066 | 0.0085 | 88% |
| V–F | 1.958 | 1 | 0.0029 | 0.0030 | 0.0035 | 0.0043 | 0.0058 | 0.0074 | 87% |
| V–F | 1.962 | 1 | 0.0032 | 0.0034 | 0.0041 | 0.0052 | 0.0071 | 0.0091 | 87% |
| Mn–F | 1.721 | 1 | 0.0016 | 0.0016 | 0.0017 | 0.0018 | 0.0020 | 0.0024 | 95% |
| Mn–F | 1.892 | 1 | 0.0024 | 0.0025 | 0.0027 | 0.0032 | 0.0041 | 0.0051 | 90% |
| Mn–F | 1.962 | 1 | 0.0030 | 0.0035 | 0.0045 | 0.0058 | 0.0079 | 0.0102 | 75% |
| Mn–F | 1.975 | 1 | 0.0031 | 0.0036 | 0.0047 | 0.0061 | 0.0085 | 0.0110 | 73% |
| Mn–F | 1.997 | 1 | 0.0033 | 0.0038 | 0.0051 | 0.0067 | 0.0093 | 0.0120 | 71% |
| Mn–F | 2.002 | 1 | 0.0034 | 0.0039 | 0.0052 | 0.0068 | 0.0095 | 0.0123 | 70% |
| Pd–F | 1.959 | 1 | 0.0020 | 0.0021 | 0.0023 | 0.0026 | 0.0033 | 0.0041 | 87% |
| Pd–F | 1.967 | 1 | 0.0021 | 0.0021 | 0.0023 | 0.0027 | 0.0034 | 0.0043 | 87% |
| Pd–F | 1.973 | 1 | 0.0021 | 0.0022 | 0.0024 | 0.0028 | 0.0036 | 0.0045 | 89% |
| Pd–F | 1.973 | 1 | 0.0022 | 0.0022 | 0.0024 | 0.0028 | 0.0036 | 0.0045 | 86% |
| Pd–F | 1.978 | 1 | 0.0022 | 0.0022 | 0.0024 | 0.0029 | 0.0037 | 0.0046 | 89% |
| Pd–F | 1.982 | 1 | 0.0022 | 0.0023 | 0.0025 | 0.0030 | 0.0038 | 0.0048 | 87% |
| Pd–F | 2.010 | 1 | 0.0024 | 0.0025 | 0.0028 | 0.0034 | 0.0045 | 0.0057 | 83% |
| Pd–F | 2.014 | 1 | 0.0024 | 0.0025 | 0.0029 | 0.0035 | 0.0046 | 0.0058 | 85% |

Where a shell is narrow, a measurement sees its thermal σ² and the static variance of its lengths added together. By kind, and split at any gap of over 0.2 Å, these are:

| Pair | Contacts in the primitive cell | Mean length (Å) | Static variance (Å²) | Thermal σ² at 20 K (Å²) | At 300 K | Range of lengths (Å) | Range of σ² at 300 K |
| --- | --- | --- | --- | --- | --- | --- | --- |
| V–F | 17 | 1.791 | 0.0096 | 0.0020 | 0.0026 | 1.680 to 1.962 | 0.0016 to 0.0052 |
| Mn–F | 6 | 1.925 | 0.0096 | 0.0028 | 0.0051 | 1.721 to 2.002 | 0.0018 to 0.0068 |
| Pd–F | 8 | 1.982 | 0.0003 | 0.0022 | 0.0030 | 1.959 to 2.014 | 0.0026 to 0.0035 |

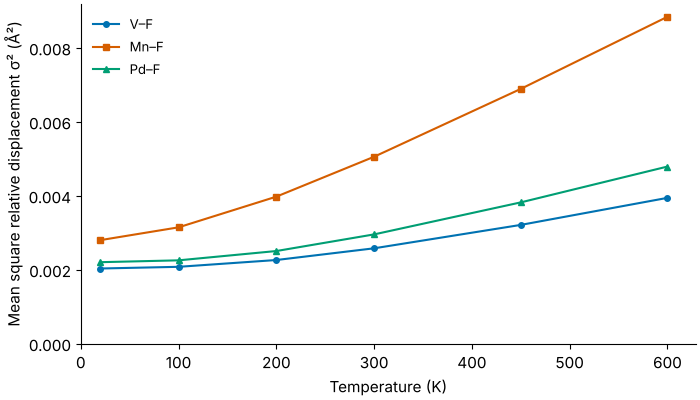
The mean σ² of each kind of near contact in S165. A stiff bond has a small value that rises slowly.

#### Pair distribution

Every pair within 13.5 Å adds a Gaussian of variance σ² at its distance. With ρᵢⱼ(r) the pairs of two elements per Å and per atom, each counted from both of its atoms, ρ the atoms per Å³ and w an element's weight, G(r) = Σ wᵢ·wⱼ·ρᵢⱼ(r)/(⟨w⟩²·r) − 4πr·ρ. Here ρ = 1/13.655. For X-rays w is taken as the atomic number, and for neutrons it is the natural element's scattering length in pymatgen's table. That length is negative for Mn and V, whose pairs with the other elements give negative peaks. At 300 K, in 1/Å²:

| r (Å) | X-rays | neutrons |
| --- | --- | --- |
| 1.20 | −1.10 | −1.10 |
| 1.30 | −1.20 | −1.20 |
| 1.40 | −1.29 | −1.29 |
| 1.50 | −1.38 | −1.38 |
| 1.60 | −1.26 | −1.50 |
| 1.70 | 2.61 | −2.27 |
| 1.80 | 0.15 | −1.98 |
| 1.90 | 2.26 | −1.37 |
| 2.00 | 3.79 | 0.36 |
| 2.10 | −1.02 | −1.79 |
| 2.20 | −1.93 | −1.95 |
| 2.30 | −1.82 | −1.31 |
| 2.40 | −1.33 | 0.55 |
| 2.50 | −0.74 | 2.81 |
| 2.60 | −0.30 | 4.40 |
| 2.70 | −0.27 | 4.30 |
| 2.80 | −0.51 | 3.10 |
| 2.90 | −0.83 | 1.79 |
| 3.00 | −1.17 | 0.71 |
| 3.10 | −1.43 | −0.02 |
| 3.20 | −1.55 | −0.52 |
| 3.30 | −1.40 | −0.81 |
| 3.40 | −0.58 | −0.79 |
| 3.50 | 2.16 | −1.02 |
| 3.60 | 5.20 | −0.52 |
| 3.70 | 3.30 | −0.75 |
| 3.80 | 0.70 | −1.33 |
| 3.90 | −0.15 | −0.96 |
| 4.00 | −0.46 | −0.77 |
| 4.10 | −0.80 | −1.14 |
| 4.20 | −0.75 | −1.36 |
| 4.30 | −0.22 | −1.38 |
| 4.40 | 0.31 | −1.15 |
| 4.50 | 0.34 | −0.68 |
| 4.60 | 0.00 | −0.11 |
| 4.70 | −0.26 | 0.44 |
| 4.80 | 0.21 | 1.12 |
| 4.90 | 0.75 | 1.74 |
| 5.00 | 0.28 | 1.86 |
| 5.10 | −0.22 | 1.73 |
| 5.20 | 0.42 | 1.73 |
| 5.30 | 1.15 | 1.58 |
| 5.40 | 0.69 | 1.23 |
| 5.50 | −0.17 | 0.65 |
| 5.60 | −0.94 | −0.20 |
| 5.70 | −1.22 | −0.73 |
| 5.80 | −1.13 | −0.91 |
| 5.90 | −0.87 | −0.94 |
| 6.00 | −0.58 | −0.89 |
| 6.10 | −0.53 | −0.82 |
| 6.20 | −0.75 | −0.80 |
| 6.30 | −0.94 | −0.80 |
| 6.40 | −0.88 | −0.72 |
| 6.50 | −0.74 | −0.58 |
| 6.60 | −0.77 | −0.60 |
| 6.70 | −0.87 | −0.71 |
| 6.80 | −0.77 | −0.62 |
| 6.90 | −0.28 | −0.22 |
| 7.00 | 0.65 | 0.39 |
| 7.10 | 1.79 | 0.98 |
| 7.20 | 2.19 | 1.30 |
| 7.30 | 1.42 | 1.24 |
| 7.40 | 0.41 | 1.01 |
| 7.50 | −0.02 | 0.84 |
| 7.60 | 0.15 | 0.71 |
| 7.70 | 0.76 | 0.59 |
| 7.80 | 1.17 | 0.42 |
| 7.90 | 0.75 | 0.14 |
| 8.00 | −0.07 | −0.21 |

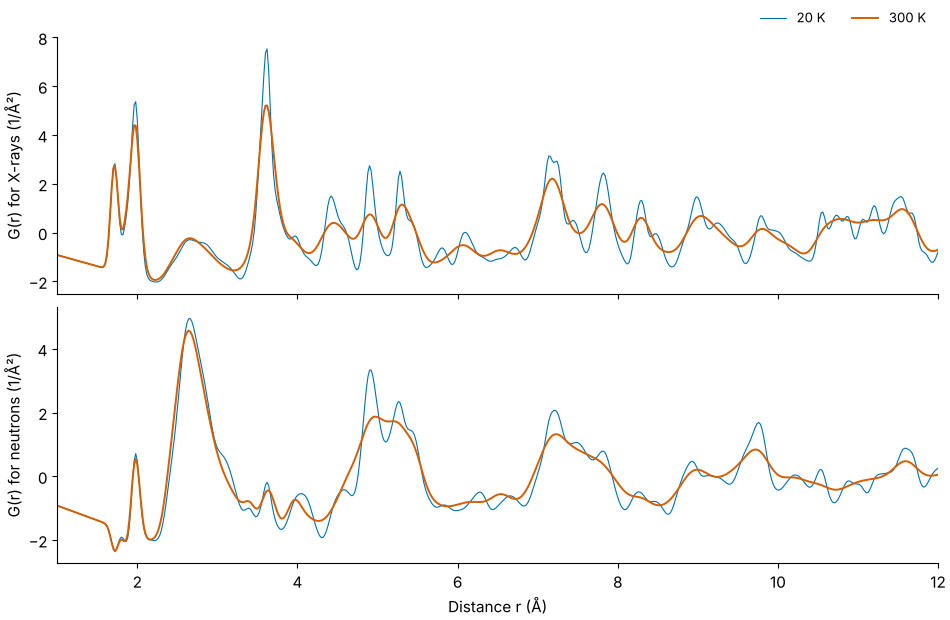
The reduced pair distribution function of S165 at 20 and 300 K, weighted for X-rays and for neutrons. The peaks' widths come from harmonic vibration alone, with no instrument's blur.

#### Kinetic energies and isotopes

An atom's kinetic energy K is half of its share of every mode's energy, and its mean force constant is its mass times its mean square angular frequency. K exceeds the classical 3kT/2 by an amount that, when hot, goes as the force constant over the mass, so among one element's sites the stiffest draws the heavy isotopes most. Modes too soft to count elsewhere are given their classical energy here. For a nominal isotope one unit heavier than the element's mean mass m, whether or not it has one, ln β = (K/kT − 3/2)/(m + 1), to first order in the mass. For the first site below at 300 K that is (48.581/25.852 − 1.5)/(19.00 + 1) = 18.96×10⁻³. Between two phases at equilibrium the difference of their 1000 ln β is the vibrational part of the fractionation, per thousand. In the heaviest elements the nucleus's size matters more.

| Element | Atoms | Nearest neighbour (Å) | K at 20 K (meV) | K at 300 K | K at 600 K | Force constant (N/m) | 1000 ln β at 300 K | At 600 K |
| --- | --- | --- | --- | --- | --- | --- | --- | --- |
| F | 1 | 1.967 | 31.494 | 48.581 | 82.771 | 161 | 18.96 | 5.04 |
| F | 1 | 1.959 | 31.923 | 48.857 | 82.930 | 166 | 19.49 | 5.20 |
| F | 1 | 1.749 | 30.355 | 49.272 | 83.298 | 179 | 20.30 | 5.55 |
| F | 1 | 1.722 | 30.732 | 49.886 | 83.711 | 193 | 21.49 | 5.95 |
| F | 1 | 1.697 | 30.404 | 50.121 | 83.905 | 200 | 21.94 | 6.14 |
| F | 1 | 1.702 | 30.511 | 50.008 | 83.821 | 197 | 21.72 | 6.06 |
| F | 1 | 1.721 | 29.721 | 49.108 | 83.274 | 179 | 19.98 | 5.53 |
| F | 1 | 1.682 | 29.752 | 50.145 | 84.003 | 204 | 21.99 | 6.23 |
| F | 1 | 1.892 | 30.066 | 47.864 | 82.378 | 149 | 17.57 | 4.66 |
| F | 1 | 1.943 | 29.971 | 47.506 | 82.159 | 141 | 16.88 | 4.45 |
| F | 1 | 1.720 | 30.875 | 49.878 | 83.711 | 193 | 21.47 | 5.95 |
| F | 1 | 1.728 | 29.170 | 49.423 | 83.452 | 185 | 20.59 | 5.70 |
| F | 1 | 1.869 | 29.645 | 47.730 | 82.324 | 147 | 17.32 | 4.61 |
| F | 1 | 1.859 | 29.933 | 47.822 | 82.369 | 148 | 17.49 | 4.65 |
| F | 1 | 1.722 | 30.752 | 49.879 | 83.710 | 193 | 21.47 | 5.95 |
| F | 1 | 1.749 | 29.879 | 49.093 | 83.203 | 176 | 19.95 | 5.46 |
| F | 1 | 1.680 | 30.900 | 50.788 | 84.369 | 216 | 23.23 | 6.59 |
| F | 1 | 1.863 | 30.701 | 48.318 | 82.652 | 157 | 18.45 | 4.93 |
| F | 1 | 1.849 | 29.693 | 47.944 | 82.468 | 152 | 17.73 | 4.75 |
| F | 1 | 1.973 | 31.247 | 48.294 | 82.595 | 155 | 18.41 | 4.87 |
| F | 1 | 2.010 | 31.034 | 47.995 | 82.418 | 149 | 17.83 | 4.70 |
| V | 1 | 1.682 | 35.104 | 51.704 | 84.653 | 595 | 9.63 | 2.64 |
| V | 1 | 1.697 | 37.018 | 54.213 | 86.282 | 741 | 11.49 | 3.25 |
| V | 1 | 1.680 | 37.178 | 55.026 | 86.798 | 786 | 12.10 | 3.44 |
| Mn | 1 | 1.721 | 28.501 | 47.561 | 82.288 | 424 | 6.07 | 1.64 |
| Pd | 1 | 1.973 | 17.587 | 42.701 | 79.611 | 353 | 1.41 | 0.37 |
| Pd | 1 | 1.959 | 17.668 | 42.732 | 79.629 | 356 | 1.42 | 0.37 |

### Limits

As a test, six supercells were drawn from the harmonic phonons' own distribution of displacements, with zero-point motion. This is the rms force that the harmonic constants miss in them, as a share of the whole, at the first of 100, 300 and 600 K where it passes 40%. The test's supercell is smaller than the phonons', and has harmonic constants of its own. A large share need not shift an element's mean frequency much.

| T (K) | All atoms of S165 | F | V | Mn | Pd |
| --- | --- | --- | --- | --- | --- |
| 600 | 50% | 56% | 44% | 35% | 32% |

The motion is harmonic, so the peaks are symmetric. These values have no error bar of their own. With the force constants interpolated between the supercell's own wave vectors, S165 has imaginary modes down to 0.21i THz, which are left out of any sum that meets them. At q = (−1/19, −2/19, 2/19) in the conventional cell's reciprocal axes, interpolation gives 0.21i THz, and a supercell that holds that wave vector gives 0.28 THz. So that mode is an artefact of the interpolation. The potential has no spins, so magnetic order, its heat capacity and its coupling to the lattice are left out. In S165 50% of the rms force at 600 K isn't harmonic, so its values at that temperature and above are rough. No separate long-range electric term is added to the phonons, so the splitting of longitudinal from transverse optical modes is missing at Γ and rough near it.

## Optical properties of MnV3Pd2F21 in polymorph S165

It is one ordered structure, in space group P1.

#### Set-up

The cell has 27 atoms, and these vectors in Å, which fix the axes x, y and z and all fractional coordinates: a₁ = (4.8724, 0.0223, -0.0537); a₂ = (-0.0598, 5.2668, 0.0408); a₃ = (-0.8304, -1.9382, 14.0282). The ground state is that of r²SCAN+rVV10 in VASP, at 600 eV on a 5×5×2 mesh, with 237 valence electrons. A Hubbard U − J of 2.5 eV on the d shell of V, 2.5 eV on the d shell of Mn and 2.5 eV on the d shell of Pd is added, as calculated in VASP for this composition, chosen within the range tried to match half of HSE06's gap, and the structure is kept as it was relaxed, without a U and with the relaxation's own spins. The spins are in the lowest collinear order that was found for a cell of 27 atoms, with all parallel.

```
       N       E                     dE             d eps       ncg     rms          rms(c)
DAV:   1    -0.224533785600E+03   -0.22453E+03   -0.70500E-05 17888   0.165E-01    0.148E-02
DAV:   2    -0.224533785193E+03    0.40768E-06   -0.59011E-06 12136   0.385E-02    0.128E-02
DAV:   3    -0.224533785642E+03   -0.44964E-06   -0.28330E-06  9840   0.412E-02    0.948E-03
DAV:   4    -0.224533786773E+03   -0.11312E-05   -0.24506E-06  9152   0.274E-02    0.892E-03
DAV:   5    -0.224533788348E+03   -0.15741E-05   -0.20100E-06  9184   0.241E-02
   1 F= -.22453379E+03 E0= -.22453379E+03  d E =-.363455E-29  mag=     5.0000
```

Its density was then held while many empty bands were found on other meshes. ε₂ is the sum of the squared dipoles of all the vertical transitions at each energy, broadened by Gaussians of 0.1 eV, since tetrahedra need too much memory in so large a cell. This treats electrons and holes as independent, so it has no excitons, no local fields and no transitions that need a phonon. These are the optical run's main settings.

```
ENCUT = 600
NBANDS = 235
ISMEAR = 0
SIGMA = 0.1
ISPIN = 2
LDAU = True
LDAUL = -1 2 2 2
LDAUU = 0.0 2.5 2.5 2.5
METAGGA = R2SCAN
LUSE_VDW = True
BPARAM = 11.95
CPARAM = 0.0093
ICHARG = 11
LOPTICS = True
OMEGAMAX = 120
NEDOS = 12001
CSHIFT = 1e-06
```

#### Convergence

On the 4×4×1 mesh VASP's real part begins with the static tensor:

```
  frequency dependent      REAL DIELECTRIC FUNCTION (independent particle, no local field effects) density-density
     E(ev)        X           Y           Z
    0.000000    3.580783    3.353466    4.266484
```

On the 5×5×2 mesh VASP's real part begins with the static tensor:

```
  frequency dependent      REAL DIELECTRIC FUNCTION (independent particle, no local field effects) density-density
     E(ev)        X           Y           Z
    0.000000    3.581141    3.353563    4.269459
```

| Mesh | Distinct points | Bands | Complete to (eV) | Least direct gap (eV) | ε₁(0) along x | Along y | Along z | Mean |
| --- | --- | --- | --- | --- | --- | --- | --- | --- |
| 4×4×1 | 10 | 240 | 28.86 | 0.559 | 3.578 | 3.352 | 4.256 | 3.729 |
| 5×5×2 | 26 | 240 | 28.67 | 0.558 | 3.578 | 3.352 | 4.260 | 3.730 |

A run is complete up to its top band's lowest level, measured from the valence top. VASP rounds the number of bands up to suit its processors, so two meshes can have unlike numbers. The finer mesh is the one used from here on. As a check, the static limit was also summed directly from the dipoles at the mesh's points, as ε = 1 + (8π e²/V) Σ w r²/ΔE, where r² is the squared dipole as a mean over x, y and z, with e² = 14.400 eV Å, V = 360.16 Å³ and w each point's weight with its spins. That gives 3.730, against 3.735 from VASP. Up to 26 eV, where both runs are complete, this sum is 3.611 on the coarser mesh and 3.611 on the finer. The table shows how this sum and the oscillator strengths build up with the transitions' energy.

| Up to (eV) | ε₁(0) so far | Electrons' worth of strength |
| --- | --- | --- |
| 1 | 1.446 | 0.08 |
| 2 | 1.631 | 0.19 |
| 3 | 1.752 | 0.40 |
| 4 | 1.893 | 0.84 |
| 5 | 2.152 | 2.31 |
| 6 | 2.443 | 4.53 |
| 7 | 2.650 | 6.82 |
| 8 | 2.857 | 9.87 |
| 10 | 3.124 | 15.34 |
| 12 | 3.221 | 18.35 |
| 14 | 3.278 | 20.84 |
| 16 | 3.335 | 24.20 |
| 18 | 3.394 | 28.71 |
| 20 | 3.453 | 34.23 |
| 22 | 3.512 | 41.04 |
| 24 | 3.564 | 48.28 |
| 26 | 3.611 | 55.95 |
| 28 | 3.648 | 62.89 |
| 30 | 3.676 | 68.97 |
| all | 3.730 | 92.29 |

A complete set of bands would give about the cell's 237 electrons, so 145 are missing, all in transitions above 28.67 eV. One electron's strength at the energy ΔE adds (4π e² ħ²/mV)/ΔE² = 3.83 eV²/ΔE² to the static permittivity. So the permittivity here is too low, by at most 145 × 3.83/28.67² = 0.67, and by less as far as those transitions lie higher.

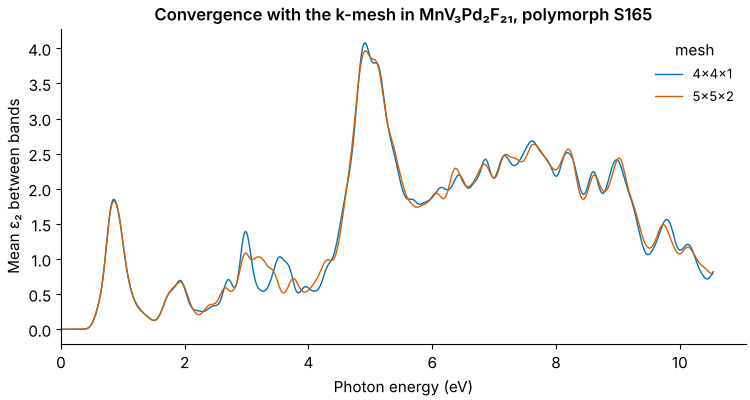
The mean ε₂ of transitions between bands on each k-mesh, as calculated, with no shift and no further smoothing.

#### The gap

The band edges were sought on the finer mesh and in a further run at the held density, at Γ and at the points where the band edges lay without a U. These are VASP's levels in eV round the gap, where the edges and the least direct gap lie.

```
 spin component 1
 k-point     2 :       0.0000    0.0000    0.0000
  band No.  band energies     occupation
    120       0.2683      1.00000
    121       0.4226      1.00000
    122       0.9813      0.00000
    123       1.3105      0.00000
 spin component 1
 k-point     1 :       0.0000    0.0000    0.5000
  band No.  band energies     occupation
    120       0.2685      1.00000
    121       0.4225      1.00000
    122       0.9808      0.00000
    123       1.3105      0.00000
```

So r²SCAN+rVV10+U has the valence top at Γ, spin 1 and the conduction bottom at (0, 0, 0.5), spin 1, and its gap is 0.9808 − 0.4226 = 0.558 eV. The least direct gap is 0.558 eV, at (0, 0, 0.5), spin 1.

A semilocal functional tends to make gaps too narrow, so the levels were calculated again in the hybrid HSE06, with no U. A gap needs fewer k-points than a spectrum does. It was run at 500 eV on a 3×3×1 mesh, with the points where the band edges lay without a U added at no weight where the mesh lacks them. r²SCAN+U was run first with the same settings and no rVV10, to give the starting orbitals and a gap to compare with.

```
 spin component 1
 k-point     1 :       0.0000    0.0000    0.0000
  band No.  band energies     occupation
    120       0.2711      1.00000
    121       0.4266      1.00000
    122       0.9841      0.00000
    123       1.3124      0.00000
 k-point     2 :       0.3333    0.0000    0.0000
  band No.  band energies     occupation
    120       0.1095      1.00000
    121       0.2791      1.00000
    122       0.9947      0.00000
    123       1.3638      0.00000
 k-point     3 :       0.0000    0.3333    0.0000
  band No.  band energies     occupation
    120       0.1493      1.00000
    121       0.3242      1.00000
    122       0.9977      0.00000
    123       1.3252      0.00000
 k-point     4 :       0.3333    0.3333    0.0000
  band No.  band energies     occupation
    120       0.2143      1.00000
    121       0.3121      1.00000
    122       1.0001      0.00000
    123       1.3760      0.00000
 k-point     5 :      -0.3333    0.3333    0.0000
  band No.  band energies     occupation
    120       0.2023      1.00000
    121       0.3094      1.00000
    122       0.9935      0.00000
    123       1.3747      0.00000
 k-point     6 :       0.0000    0.0000    0.5000
  band No.  band energies     occupation
    120       0.2710      1.00000
    121       0.4266      1.00000
    122       0.9836      0.00000
    123       1.3125      0.00000
 spin component 2
 k-point     1 :       0.0000    0.0000    0.0000
  band No.  band energies     occupation
    115       0.2582      1.00000
    116       0.4181      1.00000
    117       1.0741      0.00000
    118       1.3415      0.00000
 k-point     2 :       0.3333    0.0000    0.0000
  band No.  band energies     occupation
    115       0.0843      1.00000
    116       0.2676      1.00000
    117       1.0851      0.00000
    118       1.4050      0.00000
 k-point     3 :       0.0000    0.3333    0.0000
  band No.  band energies     occupation
    115       0.1220      1.00000
    116       0.3226      1.00000
    117       1.0864      0.00000
    118       1.3544      0.00000
 k-point     4 :       0.3333    0.3333    0.0000
  band No.  band energies     occupation
    115       0.1928      1.00000
    116       0.3170      1.00000
    117       1.0898      0.00000
    118       1.4084      0.00000
 k-point     5 :      -0.3333    0.3333    0.0000
  band No.  band energies     occupation
    115       0.1750      1.00000
    116       0.2999      1.00000
    117       1.0838      0.00000
    118       1.4126      0.00000
 k-point     6 :       0.0000    0.0000    0.5000
  band No.  band energies     occupation
    115       0.2584      1.00000
    116       0.4181      1.00000
    117       1.0736      0.00000
    118       1.3415      0.00000
```

Its gap is 0.9836 − 0.4266 = 0.557 eV, and its least direct gap among these few points 0.557 eV. The hybrid then took these settings and cycles.

```
ENCUT = 500
NBANDS = 136
ISPIN = 2
GGA = PE
LHFCALC = True
HFSCREEN = 0.20787
PRECFOCK = Fast
```

```
       N       E                     dE             d eps       ncg     rms          rms(c)
DAV:   1    -0.193904737627E+03   -0.19390E+03   -0.31615E+00  5808   0.225E+01    0.302E+00
DAV:   2    -0.193908816323E+03   -0.40787E-02   -0.30050E-01  6296   0.615E+00    0.154E+00
DAV:   3    -0.193906984879E+03    0.18314E-02   -0.54137E-02  6408   0.269E+00    0.143E+00
DAV:   4    -0.193903141113E+03    0.38438E-02   -0.13498E-02  6000   0.122E+00    0.105E+00
DAV:   5    -0.193902579004E+03    0.56211E-03   -0.33024E-03  3760   0.554E-01    0.787E-01
DAV:   6    -0.193902157639E+03    0.42137E-03   -0.17774E-03  2752   0.521E-01    0.588E-01
DAV:   7    -0.193901973079E+03    0.18456E-03   -0.69397E-04  2176   0.370E-01
   1 F= -.19390197E+03 E0= -.19390197E+03  d E =-.547063E-15  mag=     5.0000
```

These are its levels at every point that was run.

```
 spin component 1
 k-point     1 :       0.0000    0.0000    0.0000
  band No.  band energies     occupation
    120      -0.2658      1.00000
    121      -0.0734      1.00000
    122       1.0971      0.00000
    123       1.3883      0.00000
 k-point     2 :       0.3333    0.0000    0.0000
  band No.  band energies     occupation
    120      -0.4197      1.00000
    121      -0.2389      1.00000
    122       1.1096      0.00000
    123       1.4566      0.00000
 k-point     3 :       0.0000    0.3333    0.0000
  band No.  band energies     occupation
    120      -0.3783      1.00000
    121      -0.1926      1.00000
    122       1.1114      0.00000
    123       1.4027      0.00000
 k-point     4 :       0.3333    0.3333    0.0000
  band No.  band energies     occupation
    120      -0.2972      1.00000
    121      -0.2247      1.00000
    122       1.1143      0.00000
    123       1.4661      0.00000
 k-point     5 :      -0.3333    0.3333    0.0000
  band No.  band energies     occupation
    120      -0.3082      1.00000
    121      -0.2137      1.00000
    122       1.1078      0.00000
    123       1.4681      0.00000
 k-point     6 :       0.0000    0.0000    0.5000
  band No.  band energies     occupation
    120      -0.2657      1.00000
    121      -0.0732      1.00000
    122       1.0966      0.00000
    123       1.3883      0.00000
 spin component 2
 k-point     1 :       0.0000    0.0000    0.0000
  band No.  band energies     occupation
    115      -0.2671      1.00000
    116      -0.0755      1.00000
    117       1.1186      0.00000
    118       1.3992      0.00000
 k-point     2 :       0.3333    0.0000    0.0000
  band No.  band energies     occupation
    115      -0.4241      1.00000
    116      -0.2426      1.00000
    117       1.1313      0.00000
    118       1.4729      0.00000
 k-point     3 :       0.0000    0.3333    0.0000
  band No.  band energies     occupation
    115      -0.3822      1.00000
    116      -0.1911      1.00000
    117       1.1328      0.00000
    118       1.4129      0.00000
 k-point     4 :       0.3333    0.3333    0.0000
  band No.  band energies     occupation
    115      -0.3021      1.00000
    116      -0.2196      1.00000
    117       1.1367      0.00000
    118       1.4778      0.00000
 k-point     5 :      -0.3333    0.3333    0.0000
  band No.  band energies     occupation
    115      -0.3116      1.00000
    116      -0.2191      1.00000
    117       1.1302      0.00000
    118       1.4833      0.00000
 k-point     6 :       0.0000    0.0000    0.5000
  band No.  band energies     occupation
    115      -0.2668      1.00000
    116      -0.0753      1.00000
    117       1.1180      0.00000
    118       1.3992      0.00000
```

The valence top lies at (0, 0, 0.5) in spin 1 and the conduction bottom at (0, 0, 0.5) in spin 1, so the gap is 1.0966 − (-0.0732) = 1.170 eV. Among these points the least direct gap is 1.170 eV, at (0, 0, 0.5). At the same settings the hybrid thus changes the gap by +0.613 eV. Those settings, with no rVV10, a lower cutoff and fewer points, take the gap from r²SCAN+rVV10+U's 0.558 to 0.557 eV, which no error bar here covers. Against the gap of the spectrum's own bands, HSE06's lies 1.1698 − 0.5582 = 0.6116 eV higher. Moving all their empty levels up by that puts their least direct gap at 0.558 + 0.612 = 1.17 eV.

HSE06's gap in this composition was used in choosing U, so the two gaps aren't independent.

These are the gaps within each spin, from the levels of those two runs.

| Spin | r²SCAN+U (eV) | HSE06 (eV) | Change |
| --- | --- | --- | --- |
| 1 | 0.557 | 1.170 | +0.613 |
| 2 | 0.655 | 1.193 | +0.538 |

For an error bar both were run again on a 2×2×1 mesh. First r²SCAN+U, then HSE06:

```
 spin component 1
 k-point     1 :       0.0000    0.0000    0.0000
  band No.  band energies     occupation
    120       0.2673      1.00000
    121       0.3926      1.00000
    122       0.9893      0.00000
    123       1.3116      0.00000
 spin component 1
 k-point     5 :       0.0000    0.0000    0.5000
  band No.  band energies     occupation
    120       0.2674      1.00000
    121       0.3926      1.00000
    122       0.9888      0.00000
    123       1.3116      0.00000
```

```
 spin component 1
 k-point     1 :       0.0000    0.0000    0.0000
  band No.  band energies     occupation
    120      -0.2601      1.00000
    121      -0.0783      1.00000
    122       1.1017      0.00000
    123       1.3946      0.00000
 spin component 1
 k-point     5 :       0.0000    0.0000    0.5000
  band No.  band energies     occupation
    120      -0.2645      1.00000
    121      -0.0826      1.00000
    122       1.1011      0.00000
    123       1.3946      0.00000
```

Here the gaps are 0.9888 − 0.3926 = 0.596 eV and 1.1011 − (-0.0783) = 1.179 eV, so the hybrid's change is +0.583 eV. HSE06's gaps on the two meshes differ by |1.1698 − 1.1794| = 0.0096 eV.

Heavy atoms' orbitals make up part of the band edges, so r²SCAN+U was also run with spinors and spin–orbit coupling, self-consistently on a 3×3×1 mesh with the points where the band edges lay without a U added, and with the spins along z. Without the coupling it gave edges that are already printed above. These are the edges with it, where each level holds one electron.

```
 k-point     1 :       0.0000    0.0000    0.0000
  band No.  band energies     occupation
    234       0.2254      1.00000
    235       0.2285      1.00000
    236       0.4832      1.00000
    237       0.4859      1.00000
    238       1.0194      0.00000
    239       1.0451      0.00000
    240       1.3236      0.00000
    241       1.3409      0.00000
 k-point    10 :       0.0000    0.0000    0.5000
  band No.  band energies     occupation
    234       0.2256      1.00000
    235       0.2286      1.00000
    236       0.4832      1.00000
    237       0.4859      1.00000
    238       1.0189      0.00000
    239       1.0446      0.00000
    240       1.3237      0.00000
    241       1.3409      0.00000
```

The gap goes from 0.9836 − 0.4266 = 0.557 eV to 1.0189 − 0.4859 = 0.533 eV, a change of -0.024 eV. Added to HSE06's gap, that gives 1.15 eV. The spectrum below leaves the coupling out.

#### Which transitions are allowed

A transition's oscillator strength along an axis is f = ΔE |r|² / (ħ²/2m), with r the dipole between its two states, read from VASP's file WAVEDER. It is added up over degenerate levels, for one spin. ħ²/2m is 3.810 eV Å². Here and below, physical constants are CODATA's. V1 is the highest filled band and C1 the lowest empty one. Here a transition counts as allowed if f reaches 0.05 along some axis, as forbidden if it stays under 0.001, and as weak in between. These are the lowest at the points of the further run, among those from at most the 11 highest filled bands to at most the 7 lowest empty ones, with r²SCAN+rVV10+U's own energies.

At (0, 0, 0.5):

| ΔE (eV) | Spin | From | To | r² along x, y, z (Å²) | f along x | f along y | f along z | Kind |
| --- | --- | --- | --- | --- | --- | --- | --- | --- |
| 0.558 | 1 | V1 (Pd d 80% and F p 12%) | C1 (V d 76% and F p 18%) | 0.1523, 0.0199, 0.1907 | 0.0223 | 0.0029 | 0.0279 | weak |
| 0.668 | 2 | V1 (Pd d 81% and F p 12%) | C1 (V d 79% and F p 17%) | 0.0966, 0.0122, 0.0937 | 0.0169 | 0.0021 | 0.0164 | weak |
| 0.712 | 1 | V2 (Pd d 75% and F p 20%) | C1 (V d 76% and F p 18%) | 0.0524, 0.0005, 0.3404 | 0.0098 | 0.0001 | 0.0636 | allowed |
| 0.825 | 2 | V2 (Pd d 75% and F p 21%) | C1 (V d 79% and F p 17%) | 0.0414, 0.0000, 0.2435 | 0.0090 | 0.0000 | 0.0527 | allowed |
| 0.888 | 1 | V1 (Pd d 80% and F p 12%) | C2 (V d 81% and F p 18%) | 0.0028, 0.0019, 0.0971 | 0.0006 | 0.0004 | 0.0226 | weak |
| 0.896 | 1 | V3 (Pd d 73% and F p 26%) | C1 (V d 76% and F p 18%) | 0.0016, 0.0025, 0.0592 | 0.0004 | 0.0006 | 0.0139 | weak |
| 0.933 | 2 | V1 (Pd d 81% and F p 12%) | C2 (V d 81% and F p 18%) | 0.0031, 0.0016, 0.0907 | 0.0008 | 0.0004 | 0.0222 | weak |
| 0.999 | 2 | V3 (Pd d 73% and F p 26%) | C1 (V d 79% and F p 17%) | 0.0017, 0.0025, 0.0513 | 0.0004 | 0.0006 | 0.0135 | weak |
| 1.042 | 1 | V2 (Pd d 75% and F p 20%) | C2 (V d 81% and F p 18%) | 0.0026, 0.0003, 0.0006 | 0.0007 | 0.0001 | 0.0002 | forbidden |
| 1.071 | 1 | V1 (Pd d 80% and F p 12%) | C3 (V d 76% and F p 21%) | 0.0014, 0.0087, 0.0017 | 0.0004 | 0.0025 | 0.0005 | weak |
| 1.090 | 2 | V2 (Pd d 75% and F p 21%) | C2 (V d 81% and F p 18%) | 0.0019, 0.0001, 0.0000 | 0.0006 | 0.0000 | 0.0000 | forbidden |
| 1.118 | 2 | V1 (Pd d 81% and F p 12%) | C3 (V d 77% and F p 22%) | 0.0015, 0.0118, 0.0028 | 0.0004 | 0.0035 | 0.0008 | weak |

At Γ:

| ΔE (eV) | Spin | From | To | r² along x, y, z (Å²) | f along x | f along y | f along z | Kind |
| --- | --- | --- | --- | --- | --- | --- | --- | --- |
| 0.559 | 1 | V1 (Pd d 80% and F p 12%) | C1 (V d 76% and F p 18%) | 0.1494, 0.0209, 0.1662 | 0.0219 | 0.0031 | 0.0244 | weak |
| 0.668 | 2 | V1 (Pd d 81% and F p 12%) | C1 (V d 79% and F p 17%) | 0.0941, 0.0127, 0.0874 | 0.0165 | 0.0022 | 0.0153 | weak |
| 0.713 | 1 | V2 (Pd d 75% and F p 20%) | C1 (V d 76% and F p 18%) | 0.0502, 0.0006, 0.3318 | 0.0094 | 0.0001 | 0.0621 | allowed |
| 0.826 | 2 | V2 (Pd d 75% and F p 21%) | C1 (V d 79% and F p 17%) | 0.0408, 0.0000, 0.2312 | 0.0089 | 0.0000 | 0.0501 | allowed |
| 0.888 | 1 | V1 (Pd d 80% and F p 12%) | C2 (V d 81% and F p 18%) | 0.0027, 0.0018, 0.0989 | 0.0006 | 0.0004 | 0.0231 | weak |
| 0.897 | 1 | V3 (Pd d 73% and F p 26%) | C1 (V d 76% and F p 18%) | 0.0013, 0.0027, 0.0581 | 0.0003 | 0.0006 | 0.0137 | weak |
| 0.933 | 2 | V1 (Pd d 81% and F p 12%) | C2 (V d 81% and F p 18%) | 0.0032, 0.0017, 0.0895 | 0.0008 | 0.0004 | 0.0219 | weak |
| 0.999 | 2 | V3 (Pd d 73% and F p 26%) | C1 (V d 79% and F p 17%) | 0.0016, 0.0025, 0.0489 | 0.0004 | 0.0007 | 0.0128 | weak |
| 1.042 | 1 | V2 (Pd d 75% and F p 20%) | C2 (V d 81% and F p 18%) | 0.0028, 0.0004, 0.0011 | 0.0008 | 0.0001 | 0.0003 | forbidden |
| 1.070 | 1 | V1 (Pd d 80% and F p 12%) | C3 (V d 76% and F p 21%) | 0.0016, 0.0080, 0.0031 | 0.0004 | 0.0022 | 0.0009 | weak |
| 1.090 | 2 | V2 (Pd d 75% and F p 21%) | C2 (V d 81% and F p 18%) | 0.0018, 0.0002, 0.0001 | 0.0005 | 0.0001 | 0.0000 | forbidden |
| 1.118 | 2 | V1 (Pd d 81% and F p 12%) | C3 (V d 77% and F p 22%) | 0.0014, 0.0118, 0.0031 | 0.0004 | 0.0035 | 0.0009 | weak |

The lowest transition, at (0, 0, 0.5), goes from Pd d 80% and F p 12% to V d 76% and F p 18%. It is weak, with f = 0.028 along z. The lowest allowed one at the points listed lies 0.154 eV higher, at (0, 0, 0.5).

#### The spectrum

These are rows of VASP's imaginary part, every 0.1 eV and then every 0.5, on the 5×5×2 mesh, from just under the gap, before any shift.

```
  frequency dependent IMAGINARY DIELECTRIC FUNCTION (independent particle, no local field effects) density-density
     E(ev)      X         Y         Z
    0.300000    0.000081    0.000013    0.000094
    0.400000    0.006008    0.000782    0.007833
    0.500000    0.087382    0.013588    0.127239
    0.600000    0.327154    0.079603    0.614177
    0.700000    0.595052    0.170665    1.983479
    0.800000    0.819512    0.156501    4.064993
    0.900000    0.753459    0.095026    4.460833
    1.000000    0.473243    0.149370    3.152445
    1.100000    0.224036    0.246521    1.543889
    1.200000    0.154287    0.203797    0.811225
    1.300000    0.150565    0.122570    0.514121
    1.400000    0.132185    0.079822    0.315343
    1.500000    0.101613    0.058771    0.219480
    1.600000    0.145263    0.098371    0.400012
    1.700000    0.272216    0.244295    0.793073
    1.800000    0.433303    0.390512    0.885359
    1.900000    0.643051    0.312967    1.047120
    2.000000    0.611548    0.272446    0.911926
    2.100000    0.362024    0.300681    0.382560
    2.200000    0.251998    0.234161    0.144752
    2.300000    0.373150    0.264049    0.122831
    2.400000    0.567582    0.339325    0.133132
    2.500000    0.547947    0.452588    0.106010
    2.600000    0.769427    0.691730    0.146010
    2.700000    0.713470    0.796389    0.228815
    2.800000    0.714436    0.832370    0.182539
    2.900000    1.236566    1.122012    0.280231
    3.000000    1.479674    1.276371    0.453800
    3.100000    0.937466    1.692117    0.323220
    3.200000    1.178405    1.731500    0.202083
    3.300000    1.299979    1.387726    0.178004
    3.400000    1.110139    1.165965    0.304241
    3.500000    0.875637    0.734022    0.417175
    3.600000    0.554163    0.671399    0.323350
    3.700000    0.794751    0.920384    0.275959
    3.800000    0.919451    0.865851    0.272060
    3.900000    0.611874    0.650930    0.355408
    4.000000    0.474381    0.781730    0.393468
    4.100000    0.612454    0.973541    0.425416
    4.200000    1.000676    0.897565    0.631460
    4.300000    1.457661    0.739781    0.773254
    4.400000    1.487447    0.761090    0.711907
    4.500000    1.792622    1.326208    0.799824
    4.600000    2.308318    2.358178    1.036932
    4.700000    3.282027    3.024878    1.419236
    4.800000    4.516851    3.924584    1.935233
    4.900000    4.760409    4.771625    2.322850
    5.000000    4.426817    4.915289    2.258921
    5.100000    4.164738    4.791305    2.414100
    5.200000    3.452702    4.042000    2.612067
    5.300000    2.915125    3.120201    2.520184
    5.400000    2.492206    2.626770    2.438524
    5.500000    2.145057    2.041308    2.231830
    5.600000    1.778369    1.601575    2.230546
    5.700000    1.645398    1.418735    2.212065
    5.800000    1.663630    1.510102    2.072214
    5.900000    1.634968    1.663633    2.077594
    6.000000    1.612281    1.814225    2.247576
    6.100000    1.701768    1.839450    2.206470
    6.200000    1.726188    1.626753    2.225128
    6.300000    1.882937    1.942125    2.575057
    6.400000    1.972788    2.185265    2.728418
    6.500000    1.880851    1.905669    2.518056
    6.600000    1.824476    2.057303    2.224613
    6.700000    2.022157    2.331856    2.082752
    6.800000    2.245300    2.386094    2.337184
    6.900000    2.131015    2.525714    2.207916
    7.000000    2.037110    2.430586    1.960582
    7.100000    2.203465    2.453657    2.381089
    7.200000    2.499503    2.380271    2.580806
    7.300000    2.697834    2.273273    2.370820
    7.400000    2.779412    2.212582    2.231284
    7.500000    3.026976    2.237096    2.018939
    7.600000    3.388302    2.542365    1.905698
    7.700000    3.302269    2.737880    1.757912
    7.800000    3.062558    2.639530    1.706243
    7.900000    2.756134    2.441998    1.829425
    8.000000    2.610541    2.294313    1.897431
    8.100000    2.731208    2.370364    2.163407
    8.200000    2.692037    2.508660    2.498082
    8.300000    2.265432    2.321166    2.328915
    8.400000    1.865012    1.860997    1.946359
    8.500000    1.768439    1.948465    2.068876
    8.600000    1.895777    2.326325    2.334501
    8.700000    1.937171    2.086961    2.175538
    8.800000    1.956737    1.834372    2.095039
    8.900000    2.029087    1.886393    2.596304
    9.000000    2.145188    2.192118    2.931287
    9.100000    1.943274    2.218333    2.625745
    9.200000    1.915027    2.041443    1.774023
    9.300000    1.677772    1.878483    1.339614
    9.400000    1.265199    1.465506    1.209277
    9.500000    1.094952    1.172059    1.199446
    9.600000    1.069819    1.093526    1.583660
    9.700000    1.033024    1.222110    2.160738
    9.800000    0.980582    1.271445    1.969286
    9.900000    1.023503    1.074506    1.443608
   10.000000    1.062605    1.001106    1.166621
   10.100000    1.123016    1.131265    1.231026
   10.200000    1.050057    1.050603    1.228597
   10.300000    0.942165    0.841449    1.112998
   10.400000    0.890093    0.743421    0.986947
   10.500000    0.822316    0.742987    0.815415
   11.000000    0.655675    0.778218    1.101985
   11.500000    0.792490    0.701842    0.614848
   12.000000    0.596637    0.687241    0.631243
   12.500000    0.574751    0.589775    0.564501
   13.000000    0.548518    0.543358    0.568369
   13.500000    0.518217    0.544872    0.585830
   14.000000    0.565905    0.620099    0.599684
   14.500000    0.584203    0.616182    0.620551
   15.000000    0.606624    0.661896    0.734145
   15.500000    0.655463    0.720262    0.770021
   16.000000    0.719103    0.749659    0.875262
   16.500000    0.733547    0.763137    0.801275
   17.000000    0.747035    0.775198    0.826449
   17.500000    0.824716    0.812773    0.848719
   18.000000    0.830578    0.800885    0.836265
   18.500000    0.868083    0.840419    0.830456
   19.000000    0.879869    0.837965    0.812368
   19.500000    0.919933    0.918045    0.846073
   20.000000    0.970878    0.890206    0.927430
   20.500000    1.039608    0.959862    0.957817
   21.000000    1.019758    0.959900    0.967190
   21.500000    0.981568    0.995261    0.983567
   22.000000    1.015048    0.982313    0.965715
   22.500000    0.971364    0.980143    0.992733
   23.000000    0.946080    0.959132    0.933885
   23.500000    0.941923    0.925374    0.954018
   24.000000    0.906532    0.892217    0.877681
```

Every transition under 30 eV was moved up by the 0.612 eV that brings the gap to HSE06's, with its dipole kept, and ε₁ was found again. That takes the mean static permittivity from 3.73 to 3.31, with principal values from 3.03 to 3.78.

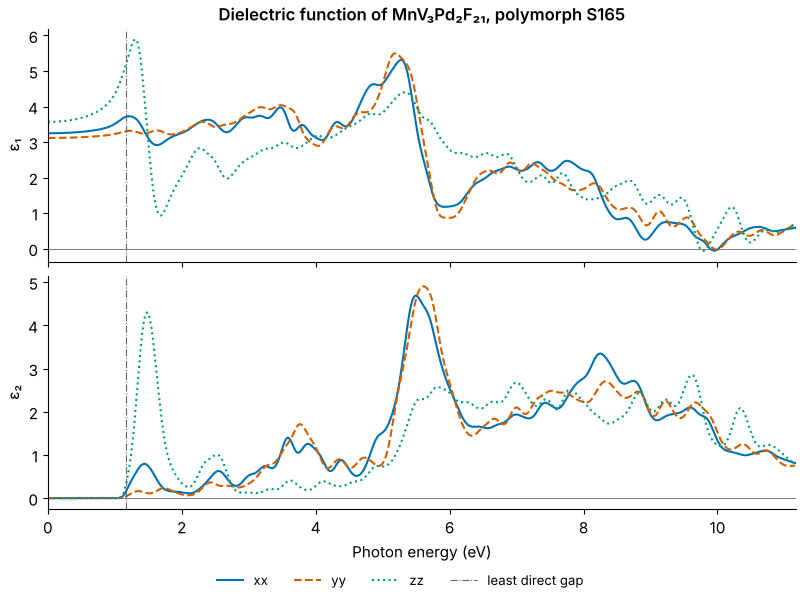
The real (top) and imaginary (bottom) diagonal parts of the dielectric tensor from independent transitions in r²SCAN+rVV10+U, moved up by 0.61 eV to HSE06's gap, smoothed by 0.05 eV.

The table gives the tensor that results, in the axes above, each value as a mean over 0.02 eV. The complex index is n + ik = √ε, the absorption coefficient is α = 4πk/λ, and the reflectance face on is |(√ε − 1)/(√ε + 1)|². In the table n, k and α are those of the mean of the tensor's diagonal, and R is the mean over its three principal polarisations.

| Energy (eV) | ε₁ xx | ε₁ yy | ε₁ zz | ε₁ xy | ε₁ xz | ε₁ yz | ε₂ xx | ε₂ yy | ε₂ zz | ε₂ xy | ε₂ xz | ε₂ yz | n | k | α (1/µm) | R (%) |
| --- | --- | --- | --- | --- | --- | --- | --- | --- | --- | --- | --- | --- | --- | --- | --- | --- |
| 0.0 | 3.25 | 3.11 | 3.57 | -0.09 | 0.32 | -0.06 | 0.00 | 0.00 | 0.00 | 0.00 | 0.00 | 0.00 | 1.819 | 0.000 | 0.00 | 8.4 |
| 0.2 | 3.25 | 3.12 | 3.58 | -0.09 | 0.32 | -0.06 | 0.00 | 0.00 | 0.00 | 0.00 | 0.00 | 0.00 | 1.821 | 0.000 | 0.00 | 8.4 |
| 0.3 | 3.26 | 3.12 | 3.60 | -0.09 | 0.33 | -0.06 | 0.00 | 0.00 | 0.00 | 0.00 | 0.00 | 0.00 | 1.824 | 0.000 | 0.00 | 8.5 |
| 0.4 | 3.27 | 3.13 | 3.63 | -0.09 | 0.34 | -0.06 | 0.00 | 0.00 | 0.00 | 0.00 | 0.00 | 0.00 | 1.828 | 0.000 | 0.00 | 8.5 |
| 0.5 | 3.28 | 3.13 | 3.68 | -0.09 | 0.36 | -0.06 | 0.00 | 0.00 | 0.00 | 0.00 | 0.00 | 0.00 | 1.834 | 0.000 | 0.00 | 8.6 |
| 0.6 | 3.30 | 3.14 | 3.73 | -0.09 | 0.38 | -0.06 | 0.00 | 0.00 | 0.00 | 0.00 | 0.00 | 0.00 | 1.842 | 0.000 | 0.00 | 8.7 |
| 0.7 | 3.33 | 3.16 | 3.81 | -0.09 | 0.41 | -0.06 | 0.00 | 0.00 | 0.00 | 0.00 | 0.00 | 0.00 | 1.853 | 0.000 | 0.00 | 8.9 |
| 0.8 | 3.36 | 3.17 | 3.92 | -0.09 | 0.46 | -0.06 | 0.00 | 0.00 | 0.00 | 0.00 | 0.00 | 0.00 | 1.867 | 0.000 | 0.00 | 9.1 |
| 0.9 | 3.42 | 3.19 | 4.08 | -0.08 | 0.52 | -0.06 | 0.00 | 0.00 | 0.00 | 0.00 | 0.00 | 0.00 | 1.887 | 0.000 | 0.00 | 9.4 |
| 1.0 | 3.50 | 3.22 | 4.33 | -0.07 | 0.64 | -0.06 | 0.00 | 0.00 | 0.00 | 0.00 | 0.00 | 0.00 | 1.919 | 0.000 | 0.00 | 9.8 |
| 1.1 | 3.65 | 3.27 | 4.77 | -0.05 | 0.85 | -0.04 | 0.00 | 0.00 | 0.00 | 0.00 | 0.00 | 0.00 | 1.975 | 0.000 | 0.00 | 10.5 |
| 1.2 | 3.74 | 3.32 | 5.38 | -0.06 | 1.04 | -0.09 | 0.30 | 0.07 | 0.54 | 0.10 | 0.37 | 0.09 | 2.038 | 0.075 | 0.91 | 11.4 |
| 1.3 | 3.70 | 3.30 | 6.09 | -0.17 | 1.19 | -0.21 | 0.54 | 0.16 | 1.72 | 0.12 | 0.85 | 0.03 | 2.098 | 0.193 | 2.54 | 12.4 |
| 1.4 | 3.46 | 3.23 | 5.30 | -0.25 | 0.75 | -0.19 | 0.81 | 0.16 | 3.88 | 0.02 | 1.65 | -0.14 | 2.038 | 0.397 | 5.63 | 13.3 |
| 1.5 | 3.09 | 3.25 | 2.93 | -0.19 | -0.28 | 0.02 | 0.77 | 0.10 | 4.50 | -0.07 | 1.74 | -0.17 | 1.825 | 0.490 | 7.45 | 13.7 |
| 1.6 | 2.89 | 3.34 | 1.15 | -0.13 | -0.93 | 0.09 | 0.51 | 0.14 | 3.32 | -0.07 | 1.04 | 0.03 | 1.619 | 0.408 | 6.61 | 13.1 |
| 1.7 | 2.95 | 3.30 | 0.84 | -0.11 | -0.83 | -0.08 | 0.25 | 0.24 | 1.73 | -0.04 | 0.33 | 0.15 | 1.556 | 0.237 | 4.09 | 9.9 |
| 1.8 | 3.10 | 3.21 | 1.33 | -0.12 | -0.47 | -0.20 | 0.16 | 0.22 | 0.87 | -0.02 | 0.08 | 0.05 | 1.601 | 0.130 | 2.37 | 6.6 |
| 1.9 | 3.19 | 3.22 | 1.72 | -0.13 | -0.28 | -0.17 | 0.15 | 0.13 | 0.55 | -0.04 | 0.10 | -0.04 | 1.648 | 0.084 | 1.61 | 6.3 |
| 2.0 | 3.25 | 3.28 | 2.04 | -0.11 | -0.20 | -0.14 | 0.14 | 0.08 | 0.34 | -0.04 | 0.08 | -0.05 | 1.691 | 0.055 | 1.11 | 6.6 |
| 2.1 | 3.34 | 3.37 | 2.39 | -0.12 | -0.10 | -0.15 | 0.11 | 0.06 | 0.22 | -0.02 | 0.06 | -0.03 | 1.741 | 0.037 | 0.79 | 7.3 |
| 2.2 | 3.49 | 3.49 | 2.78 | -0.16 | 0.04 | -0.21 | 0.13 | 0.09 | 0.36 | -0.02 | 0.11 | -0.07 | 1.804 | 0.053 | 1.19 | 8.2 |
| 2.3 | 3.60 | 3.59 | 2.85 | -0.18 | 0.06 | -0.19 | 0.26 | 0.22 | 0.76 | -0.06 | 0.27 | -0.21 | 1.833 | 0.112 | 2.62 | 8.8 |
| 2.4 | 3.64 | 3.52 | 2.64 | -0.15 | 0.03 | -0.05 | 0.42 | 0.39 | 0.89 | -0.10 | 0.35 | -0.24 | 1.815 | 0.156 | 3.80 | 8.8 |
| 2.5 | 3.56 | 3.40 | 2.50 | -0.13 | -0.05 | 0.03 | 0.62 | 0.33 | 1.02 | -0.12 | 0.54 | -0.17 | 1.785 | 0.184 | 4.66 | 8.6 |
| 2.6 | 3.31 | 3.47 | 2.06 | -0.08 | -0.41 | 0.06 | 0.63 | 0.27 | 0.95 | -0.14 | 0.56 | -0.11 | 1.725 | 0.178 | 4.70 | 8.2 |
| 2.7 | 3.26 | 3.51 | 1.94 | -0.03 | -0.55 | 0.05 | 0.39 | 0.30 | 0.44 | -0.10 | 0.22 | -0.05 | 1.706 | 0.110 | 3.02 | 7.1 |
| 2.8 | 3.45 | 3.54 | 2.20 | -0.02 | -0.41 | 0.02 | 0.26 | 0.24 | 0.16 | -0.02 | 0.05 | -0.01 | 1.752 | 0.063 | 1.79 | 7.4 |
| 2.9 | 3.68 | 3.69 | 2.42 | -0.07 | -0.33 | -0.02 | 0.35 | 0.26 | 0.12 | 0.02 | 0.03 | 0.00 | 1.808 | 0.067 | 1.97 | 8.3 |
| 3.0 | 3.69 | 3.81 | 2.54 | -0.13 | -0.30 | -0.04 | 0.56 | 0.33 | 0.13 | 0.05 | 0.00 | 0.00 | 1.832 | 0.093 | 2.82 | 8.7 |
| 3.1 | 3.70 | 3.93 | 2.64 | -0.26 | -0.26 | -0.06 | 0.55 | 0.44 | 0.11 | 0.00 | -0.03 | 0.01 | 1.853 | 0.099 | 3.12 | 9.0 |
| 3.2 | 3.76 | 4.01 | 2.78 | -0.22 | -0.24 | -0.12 | 0.75 | 0.66 | 0.14 | -0.23 | -0.05 | -0.02 | 1.880 | 0.137 | 4.45 | 9.5 |
| 3.3 | 3.62 | 3.89 | 2.82 | 0.05 | -0.19 | -0.10 | 0.71 | 0.79 | 0.23 | -0.15 | -0.07 | -0.09 | 1.862 | 0.155 | 5.17 | 9.3 |
| 3.4 | 3.87 | 3.99 | 2.85 | -0.08 | -0.18 | -0.08 | 0.69 | 0.81 | 0.19 | 0.06 | -0.04 | -0.07 | 1.896 | 0.148 | 5.10 | 9.8 |
| 3.5 | 4.06 | 4.07 | 3.01 | -0.17 | -0.20 | -0.13 | 1.14 | 1.08 | 0.26 | -0.06 | -0.11 | -0.10 | 1.938 | 0.213 | 7.57 | 10.6 |
| 3.6 | 3.46 | 3.93 | 2.94 | -0.14 | -0.07 | -0.07 | 1.52 | 1.28 | 0.45 | -0.06 | -0.17 | -0.19 | 1.879 | 0.289 | 10.53 | 10.3 |
| 3.7 | 3.27 | 3.87 | 2.80 | -0.17 | -0.01 | 0.04 | 0.99 | 1.63 | 0.35 | -0.04 | -0.06 | -0.16 | 1.840 | 0.269 | 10.08 | 9.6 |
| 3.8 | 3.57 | 3.26 | 2.88 | -0.22 | -0.06 | 0.05 | 1.14 | 1.74 | 0.21 | -0.12 | -0.01 | -0.08 | 1.821 | 0.283 | 10.90 | 9.6 |
| 3.9 | 3.26 | 3.02 | 3.03 | -0.18 | -0.08 | 0.03 | 1.30 | 1.42 | 0.17 | -0.18 | -0.04 | -0.05 | 1.782 | 0.271 | 10.70 | 9.1 |
| 4.0 | 3.13 | 2.89 | 3.20 | -0.08 | -0.07 | 0.00 | 1.11 | 1.21 | 0.27 | -0.25 | -0.04 | -0.03 | 1.770 | 0.244 | 9.91 | 8.7 |
| 4.1 | 3.01 | 2.91 | 3.14 | 0.05 | -0.06 | -0.01 | 0.92 | 0.79 | 0.42 | -0.06 | -0.08 | -0.04 | 1.750 | 0.204 | 8.46 | 8.0 |
| 4.2 | 3.25 | 3.33 | 3.10 | -0.20 | -0.01 | -0.02 | 0.56 | 0.65 | 0.34 | 0.08 | -0.07 | -0.03 | 1.801 | 0.144 | 6.12 | 8.4 |
| 4.3 | 3.64 | 3.49 | 3.19 | -0.36 | 0.02 | -0.06 | 0.75 | 0.89 | 0.28 | -0.23 | -0.03 | -0.05 | 1.862 | 0.172 | 7.47 | 9.4 |
| 4.4 | 3.45 | 3.34 | 3.33 | -0.05 | 0.01 | -0.01 | 0.94 | 0.90 | 0.27 | -0.39 | 0.01 | -0.10 | 1.846 | 0.190 | 8.49 | 9.4 |
| 4.5 | 3.45 | 3.50 | 3.45 | 0.07 | -0.02 | 0.06 | 0.64 | 0.67 | 0.34 | -0.17 | 0.01 | -0.05 | 1.868 | 0.148 | 6.73 | 9.4 |
| 4.6 | 3.80 | 3.81 | 3.51 | -0.01 | -0.02 | 0.05 | 0.48 | 0.77 | 0.39 | -0.07 | 0.01 | 0.05 | 1.930 | 0.142 | 6.62 | 10.3 |
| 4.7 | 4.24 | 3.84 | 3.66 | -0.08 | -0.03 | -0.03 | 0.58 | 0.96 | 0.41 | -0.06 | 0.01 | 0.10 | 1.985 | 0.164 | 7.83 | 11.2 |
| 4.8 | 4.60 | 3.84 | 3.82 | -0.13 | -0.05 | -0.10 | 0.94 | 0.90 | 0.60 | -0.04 | 0.00 | 0.11 | 2.032 | 0.200 | 9.75 | 12.0 |
| 4.9 | 4.63 | 4.08 | 3.76 | -0.20 | -0.06 | -0.21 | 1.42 | 0.75 | 0.77 | -0.08 | -0.03 | 0.10 | 2.052 | 0.239 | 11.87 | 12.4 |
| 5.0 | 4.59 | 4.62 | 3.81 | -0.26 | -0.04 | -0.30 | 1.49 | 0.74 | 0.71 | -0.15 | -0.08 | 0.02 | 2.096 | 0.235 | 11.89 | 13.0 |
| 5.1 | 4.92 | 5.33 | 4.02 | -0.24 | 0.04 | -0.36 | 1.74 | 1.22 | 0.78 | -0.24 | -0.12 | -0.07 | 2.200 | 0.283 | 14.65 | 14.7 |
| 5.2 | 5.19 | 5.56 | 4.26 | -0.21 | 0.15 | -0.39 | 2.23 | 2.25 | 1.00 | -0.22 | -0.09 | -0.22 | 2.273 | 0.402 | 21.17 | 16.3 |
| 5.3 | 5.40 | 5.31 | 4.41 | -0.44 | 0.25 | -0.38 | 3.14 | 2.96 | 1.38 | -0.29 | 0.02 | -0.37 | 2.309 | 0.540 | 29.00 | 17.7 |
| 5.4 | 4.78 | 5.12 | 4.39 | -0.39 | 0.26 | -0.32 | 4.39 | 3.80 | 1.87 | -0.81 | 0.24 | -0.62 | 2.301 | 0.729 | 39.88 | 19.3 |
| 5.5 | 3.40 | 4.30 | 4.02 | 0.20 | 0.05 | 0.08 | 4.79 | 4.70 | 2.30 | -0.98 | 0.44 | -0.88 | 2.174 | 0.904 | 50.38 | 20.3 |
| 5.6 | 2.56 | 3.12 | 3.65 | 0.66 | -0.29 | 0.60 | 4.45 | 4.94 | 2.28 | -0.55 | 0.36 | -0.51 | 2.011 | 0.966 | 54.86 | 20.3 |
| 5.7 | 1.82 | 2.10 | 3.65 | 0.41 | -0.36 | 0.42 | 4.25 | 4.84 | 2.37 | -0.12 | 0.09 | -0.06 | 1.884 | 1.014 | 58.57 | 20.4 |
| 5.8 | 1.24 | 1.06 | 3.29 | 0.26 | -0.27 | 0.24 | 3.54 | 4.16 | 2.62 | -0.26 | -0.09 | -0.06 | 1.700 | 1.012 | 59.47 | 19.5 |
| 5.9 | 1.17 | 0.86 | 3.01 | 0.40 | -0.11 | 0.19 | 2.94 | 3.19 | 2.52 | -0.23 | -0.13 | -0.07 | 1.583 | 0.911 | 54.46 | 17.1 |
| 6.0 | 1.18 | 0.86 | 2.76 | 0.42 | 0.00 | 0.21 | 2.53 | 2.68 | 2.46 | -0.13 | -0.07 | -0.06 | 1.520 | 0.841 | 51.17 | 15.3 |
| 6.1 | 1.22 | 0.90 | 2.67 | 0.44 | 0.00 | 0.13 | 2.19 | 2.11 | 2.25 | 0.07 | 0.03 | 0.02 | 1.467 | 0.744 | 46.01 | 13.0 |
| 6.2 | 1.37 | 1.20 | 2.71 | 0.20 | -0.05 | 0.03 | 1.82 | 1.64 | 2.22 | 0.15 | 0.06 | -0.05 | 1.474 | 0.642 | 40.34 | 10.2 |
| 6.3 | 1.66 | 1.62 | 2.60 | 0.14 | -0.10 | 0.08 | 1.65 | 1.42 | 2.22 | 0.00 | 0.08 | -0.15 | 1.516 | 0.582 | 37.17 | 9.1 |
| 6.4 | 1.86 | 2.01 | 2.56 | 0.26 | -0.16 | 0.14 | 1.66 | 1.49 | 2.09 | 0.02 | 0.03 | -0.09 | 1.566 | 0.557 | 36.13 | 9.2 |
| 6.5 | 1.93 | 2.15 | 2.68 | 0.22 | -0.16 | 0.07 | 1.64 | 1.65 | 2.06 | 0.19 | -0.02 | -0.09 | 1.602 | 0.557 | 36.70 | 9.5 |
| 6.6 | 2.10 | 2.23 | 2.68 | 0.00 | -0.15 | 0.11 | 1.61 | 1.79 | 2.24 | 0.21 | -0.06 | -0.17 | 1.633 | 0.575 | 38.48 | 10.0 |
| 6.7 | 2.19 | 2.09 | 2.55 | -0.08 | -0.12 | 0.21 | 1.70 | 1.87 | 2.22 | 0.06 | -0.09 | -0.16 | 1.622 | 0.595 | 40.43 | 10.3 |
| 6.8 | 2.25 | 2.19 | 2.66 | -0.03 | -0.09 | 0.27 | 1.73 | 1.64 | 2.21 | -0.01 | -0.11 | -0.07 | 1.640 | 0.567 | 39.10 | 10.0 |
| 6.9 | 2.34 | 2.50 | 2.66 | -0.04 | -0.07 | 0.23 | 1.87 | 1.89 | 2.54 | -0.02 | -0.10 | 0.02 | 1.698 | 0.618 | 43.22 | 11.3 |
| 7.0 | 2.21 | 2.23 | 2.27 | -0.04 | -0.08 | 0.17 | 1.96 | 2.18 | 2.73 | -0.10 | -0.14 | 0.05 | 1.648 | 0.694 | 49.23 | 12.0 |
| 7.1 | 2.18 | 2.14 | 1.93 | 0.06 | 0.01 | 0.09 | 1.88 | 1.92 | 2.54 | -0.16 | -0.17 | 0.03 | 1.589 | 0.664 | 47.78 | 11.1 |
| 7.2 | 2.29 | 2.44 | 1.84 | 0.14 | 0.04 | 0.10 | 1.83 | 2.01 | 2.26 | -0.10 | -0.07 | -0.05 | 1.609 | 0.631 | 46.08 | 10.9 |
| 7.3 | 2.48 | 2.33 | 2.01 | 0.18 | -0.05 | 0.15 | 1.97 | 2.33 | 2.09 | -0.04 | -0.07 | -0.08 | 1.641 | 0.649 | 48.03 | 11.3 |
| 7.4 | 2.33 | 2.21 | 2.09 | 0.17 | -0.02 | 0.22 | 2.25 | 2.38 | 2.29 | 0.09 | -0.19 | -0.08 | 1.644 | 0.701 | 52.59 | 12.2 |
| 7.5 | 2.16 | 2.05 | 1.79 | 0.02 | 0.14 | 0.30 | 2.16 | 2.51 | 2.26 | 0.12 | -0.18 | 0.02 | 1.590 | 0.726 | 55.22 | 12.2 |
| 7.6 | 2.23 | 1.87 | 1.97 | -0.02 | 0.17 | 0.26 | 2.05 | 2.45 | 1.97 | 0.01 | -0.04 | 0.12 | 1.578 | 0.683 | 52.59 | 11.3 |
| 7.7 | 2.47 | 1.83 | 2.20 | 0.02 | 0.11 | 0.19 | 2.16 | 2.45 | 2.32 | 0.00 | 0.04 | 0.16 | 1.633 | 0.707 | 55.20 | 12.2 |
| 7.8 | 2.46 | 1.64 | 1.80 | 0.08 | 0.02 | 0.13 | 2.47 | 2.40 | 2.59 | -0.01 | 0.02 | 0.15 | 1.603 | 0.776 | 61.36 | 13.3 |
| 7.9 | 2.33 | 1.64 | 1.53 | 0.06 | 0.03 | 0.11 | 2.67 | 2.28 | 2.39 | 0.18 | -0.04 | 0.12 | 1.563 | 0.782 | 62.64 | 13.0 |
| 8.0 | 2.19 | 1.66 | 1.41 | -0.22 | 0.06 | 0.13 | 2.76 | 2.22 | 2.24 | 0.15 | -0.06 | 0.14 | 1.538 | 0.782 | 63.42 | 12.9 |
| 8.1 | 2.19 | 1.81 | 1.37 | -0.27 | 0.12 | 0.09 | 2.97 | 2.22 | 2.04 | -0.12 | -0.07 | 0.18 | 1.548 | 0.779 | 63.92 | 12.8 |
| 8.2 | 1.84 | 1.86 | 1.42 | -0.12 | 0.17 | 0.04 | 3.36 | 2.50 | 1.92 | -0.26 | 0.00 | 0.16 | 1.551 | 0.836 | 69.52 | 13.7 |
| 8.3 | 1.30 | 1.58 | 1.46 | -0.01 | 0.18 | 0.03 | 3.32 | 2.73 | 1.78 | -0.26 | 0.04 | 0.14 | 1.488 | 0.877 | 73.76 | 14.3 |
| 8.4 | 0.96 | 1.24 | 1.65 | 0.08 | 0.21 | 0.01 | 3.11 | 2.66 | 1.70 | -0.29 | 0.11 | 0.11 | 1.429 | 0.871 | 74.19 | 14.2 |
| 8.5 | 0.79 | 1.10 | 1.79 | 0.23 | 0.17 | 0.04 | 2.79 | 2.46 | 1.82 | -0.28 | 0.22 | 0.03 | 1.393 | 0.845 | 72.80 | 13.9 |
| 8.6 | 0.87 | 1.11 | 1.85 | 0.40 | 0.09 | 0.23 | 2.61 | 2.31 | 1.89 | -0.10 | 0.26 | 0.06 | 1.393 | 0.815 | 71.02 | 13.4 |
| 8.7 | 0.83 | 1.18 | 1.96 | 0.33 | 0.05 | 0.30 | 2.72 | 2.35 | 2.12 | 0.13 | 0.34 | 0.35 | 1.425 | 0.841 | 74.12 | 13.9 |
| 8.8 | 0.50 | 1.04 | 1.72 | 0.19 | -0.13 | 0.04 | 2.71 | 2.50 | 2.47 | 0.28 | 0.44 | 0.65 | 1.391 | 0.920 | 82.07 | 15.4 |
| 8.9 | 0.20 | 0.64 | 1.26 | -0.12 | -0.43 | -0.45 | 2.33 | 2.38 | 2.37 | 0.28 | 0.34 | 0.60 | 1.257 | 0.938 | 84.62 | 16.4 |
| 9.0 | 0.34 | 0.69 | 1.27 | -0.20 | -0.54 | -0.68 | 1.89 | 1.89 | 1.98 | -0.03 | 0.02 | 0.19 | 1.190 | 0.807 | 73.60 | 15.0 |
| 9.1 | 0.62 | 1.09 | 1.54 | 0.01 | -0.42 | -0.62 | 1.77 | 1.91 | 2.04 | -0.09 | -0.26 | -0.18 | 1.280 | 0.746 | 68.77 | 12.5 |
| 9.2 | 0.76 | 0.97 | 1.45 | -0.02 | -0.15 | -0.31 | 1.88 | 2.31 | 2.31 | 0.07 | -0.43 | -0.47 | 1.318 | 0.823 | 76.75 | 13.0 |
| 9.3 | 0.73 | 0.57 | 1.18 | -0.24 | 0.17 | 0.03 | 1.94 | 2.14 | 2.22 | -0.06 | -0.31 | -0.34 | 1.241 | 0.845 | 79.61 | 13.4 |
| 9.4 | 0.71 | 0.66 | 1.37 | -0.10 | 0.22 | 0.04 | 1.96 | 1.85 | 2.08 | -0.39 | -0.05 | -0.14 | 1.241 | 0.791 | 75.34 | 12.4 |
| 9.5 | 0.70 | 0.88 | 1.47 | 0.29 | 0.17 | -0.02 | 2.01 | 1.86 | 2.53 | -0.32 | 0.10 | -0.11 | 1.300 | 0.821 | 79.02 | 13.2 |
| 9.6 | 0.50 | 0.86 | 0.94 | 0.32 | 0.01 | -0.02 | 2.15 | 2.17 | 2.92 | -0.04 | 0.22 | -0.16 | 1.284 | 0.939 | 91.33 | 16.0 |
| 9.7 | 0.27 | 0.47 | 0.12 | 0.21 | -0.14 | 0.07 | 1.96 | 2.24 | 2.70 | 0.03 | 0.15 | -0.15 | 1.141 | 1.008 | 99.07 | 18.5 |
| 9.8 | 0.23 | 0.28 | -0.14 | 0.21 | -0.20 | 0.06 | 1.91 | 2.05 | 1.86 | 0.07 | 0.10 | -0.08 | 1.015 | 0.954 | 94.79 | 18.7 |
| 9.9 | -0.06 | 0.06 | 0.21 | 0.14 | -0.27 | 0.04 | 1.73 | 1.91 | 1.36 | 0.17 | -0.05 | -0.13 | 0.932 | 0.894 | 89.66 | 18.1 |
| 10.0 | -0.05 | -0.07 | 0.54 | 0.02 | -0.18 | 0.15 | 1.30 | 1.51 | 1.22 | 0.12 | -0.18 | -0.12 | 0.864 | 0.778 | 78.86 | 16.0 |
| 10.1 | 0.18 | 0.11 | 0.90 | 0.03 | -0.09 | 0.17 | 1.10 | 1.19 | 1.19 | 0.05 | -0.17 | 0.02 | 0.901 | 0.645 | 66.00 | 11.9 |
| 10.2 | 0.32 | 0.35 | 1.24 | 0.05 | -0.08 | 0.05 | 1.08 | 1.10 | 1.52 | 0.06 | -0.18 | 0.07 | 1.007 | 0.612 | 63.27 | 9.9 |
| 10.3 | 0.39 | 0.51 | 0.99 | 0.04 | -0.02 | -0.03 | 1.04 | 1.20 | 2.12 | 0.07 | -0.25 | 0.02 | 1.052 | 0.689 | 71.96 | 10.6 |
| 10.4 | 0.49 | 0.40 | 0.30 | 0.03 | 0.15 | -0.03 | 0.98 | 1.28 | 2.02 | 0.08 | -0.24 | -0.10 | 0.970 | 0.736 | 77.61 | 12.0 |
| 10.5 | 0.59 | 0.34 | 0.12 | -0.01 | 0.22 | 0.11 | 1.02 | 1.10 | 1.50 | 0.09 | -0.09 | -0.14 | 0.896 | 0.673 | 71.65 | 11.6 |
| 10.6 | 0.61 | 0.49 | 0.36 | -0.04 | 0.18 | 0.18 | 1.06 | 1.00 | 1.17 | 0.06 | 0.02 | -0.03 | 0.912 | 0.589 | 63.25 | 9.4 |
| 10.7 | 0.59 | 0.54 | 0.55 | -0.04 | 0.13 | 0.16 | 1.12 | 1.11 | 1.22 | 0.04 | 0.09 | 0.06 | 0.959 | 0.600 | 65.08 | 8.9 |
| 10.8 | 0.49 | 0.37 | 0.50 | -0.04 | 0.04 | 0.09 | 1.06 | 1.07 | 1.24 | 0.01 | 0.13 | 0.11 | 0.912 | 0.617 | 67.53 | 9.8 |
| 10.9 | 0.50 | 0.38 | 0.46 | -0.02 | -0.06 | 0.02 | 0.95 | 0.86 | 1.13 | 0.01 | 0.09 | 0.09 | 0.871 | 0.562 | 62.09 | 8.8 |
| 11.0 | 0.54 | 0.51 | 0.49 | -0.03 | -0.08 | 0.01 | 0.90 | 0.75 | 1.00 | 0.01 | -0.01 | 0.03 | 0.876 | 0.504 | 56.17 | 7.2 |
| 11.1 | 0.56 | 0.63 | 0.61 | -0.02 | 0.00 | 0.05 | 0.84 | 0.74 | 0.84 | 0.00 | -0.04 | 0.02 | 0.895 | 0.449 | 50.54 | 5.6 |
| 11.5 | 0.68 | 0.76 | 0.54 | -0.02 | 0.02 | -0.03 | 0.76 | 0.74 | 1.35 | -0.06 | -0.08 | -0.02 | 0.953 | 0.498 | 58.10 | 6.2 |
| 12.0 | 0.84 | 0.87 | 0.65 | 0.02 | 0.06 | 0.04 | 0.83 | 0.69 | 0.63 | -0.02 | 0.06 | 0.04 | 0.963 | 0.374 | 45.44 | 3.7 |
| 12.5 | 0.80 | 0.96 | 0.94 | 0.01 | -0.01 | 0.02 | 0.72 | 0.73 | 0.61 | -0.01 | 0.01 | 0.06 | 1.009 | 0.341 | 43.22 | 2.9 |
| 13.0 | 0.91 | 0.96 | 0.86 | 0.05 | 0.01 | -0.01 | 0.59 | 0.59 | 0.62 | -0.02 | 0.05 | 0.03 | 0.999 | 0.301 | 39.66 | 2.2 |
| 13.5 | 1.05 | 1.04 | 1.12 | 0.03 | -0.03 | -0.01 | 0.54 | 0.56 | 0.56 | -0.03 | -0.02 | 0.03 | 1.067 | 0.261 | 35.67 | 1.7 |
| 14.0 | 1.11 | 1.17 | 1.13 | 0.01 | -0.02 | -0.02 | 0.52 | 0.54 | 0.59 | -0.03 | 0.00 | -0.03 | 1.095 | 0.251 | 35.67 | 1.6 |
| 14.5 | 1.14 | 1.22 | 1.22 | 0.04 | -0.01 | -0.03 | 0.58 | 0.61 | 0.60 | 0.01 | 0.01 | 0.01 | 1.123 | 0.266 | 39.11 | 1.9 |
| 15.0 | 1.22 | 1.24 | 1.25 | 0.03 | 0.00 | -0.02 | 0.56 | 0.60 | 0.63 | 0.00 | 0.00 | -0.01 | 1.143 | 0.260 | 39.49 | 1.9 |
| 15.5 | 1.26 | 1.28 | 1.30 | 0.03 | -0.01 | -0.02 | 0.58 | 0.64 | 0.70 | 0.01 | 0.00 | -0.02 | 1.164 | 0.275 | 43.26 | 2.2 |
| 16.0 | 1.28 | 1.26 | 1.31 | 0.02 | 0.01 | 0.02 | 0.63 | 0.73 | 0.74 | 0.00 | 0.00 | -0.03 | 1.171 | 0.300 | 48.67 | 2.5 |
| 16.5 | 1.32 | 1.29 | 1.33 | 0.07 | -0.02 | 0.00 | 0.71 | 0.73 | 0.82 | 0.02 | 0.02 | -0.01 | 1.190 | 0.316 | 52.87 | 2.8 |
| 17.0 | 1.30 | 1.30 | 1.21 | -0.01 | -0.02 | 0.02 | 0.73 | 0.74 | 0.80 | 0.01 | 0.02 | 0.00 | 1.173 | 0.324 | 55.74 | 2.8 |
| 17.5 | 1.31 | 1.23 | 1.23 | 0.01 | -0.03 | 0.00 | 0.74 | 0.79 | 0.82 | 0.01 | 0.03 | 0.02 | 1.170 | 0.335 | 59.51 | 2.9 |
| 18.0 | 1.32 | 1.25 | 1.17 | -0.02 | -0.04 | 0.00 | 0.79 | 0.80 | 0.87 | -0.01 | 0.00 | 0.02 | 1.170 | 0.351 | 63.96 | 3.2 |
| 18.5 | 1.24 | 1.19 | 1.17 | 0.03 | -0.04 | 0.02 | 0.85 | 0.80 | 0.83 | -0.01 | -0.02 | 0.00 | 1.153 | 0.359 | 67.34 | 3.2 |
| 19.0 | 1.25 | 1.21 | 1.15 | 0.02 | -0.03 | 0.00 | 0.86 | 0.83 | 0.83 | 0.00 | -0.02 | 0.02 | 1.154 | 0.364 | 70.16 | 3.3 |
| 19.5 | 1.21 | 1.19 | 1.16 | 0.03 | -0.01 | -0.02 | 0.89 | 0.84 | 0.82 | 0.00 | -0.03 | 0.02 | 1.150 | 0.369 | 73.02 | 3.3 |
| 20.0 | 1.20 | 1.19 | 1.15 | 0.03 | 0.00 | 0.01 | 0.89 | 0.89 | 0.86 | -0.02 | -0.01 | 0.02 | 1.152 | 0.382 | 77.37 | 3.5 |
| 20.5 | 1.17 | 1.12 | 1.16 | 0.04 | 0.00 | -0.02 | 0.97 | 0.89 | 0.92 | 0.01 | -0.03 | 0.00 | 1.146 | 0.404 | 83.94 | 3.9 |
| 21.0 | 1.14 | 1.11 | 1.09 | 0.03 | 0.01 | -0.03 | 1.00 | 0.94 | 0.96 | 0.01 | -0.03 | -0.02 | 1.137 | 0.425 | 90.51 | 4.2 |
| 21.5 | 1.03 | 1.09 | 1.07 | 0.01 | 0.01 | 0.00 | 1.02 | 0.94 | 0.96 | 0.05 | -0.05 | -0.02 | 1.119 | 0.434 | 94.53 | 4.3 |
| 22.0 | 0.96 | 1.05 | 1.00 | 0.00 | 0.05 | 0.00 | 0.99 | 0.96 | 0.98 | 0.02 | -0.01 | -0.03 | 1.096 | 0.446 | 99.41 | 4.5 |
| 22.5 | 0.93 | 0.96 | 0.92 | -0.01 | 0.02 | 0.02 | 1.01 | 1.00 | 0.98 | 0.02 | 0.01 | -0.03 | 1.074 | 0.463 | 105.66 | 4.9 |
| 23.0 | 0.84 | 0.94 | 0.90 | 0.00 | 0.00 | 0.04 | 1.00 | 0.96 | 0.97 | 0.01 | 0.00 | -0.01 | 1.053 | 0.465 | 108.40 | 5.0 |
| 23.5 | 0.78 | 0.85 | 0.82 | 0.01 | 0.01 | 0.03 | 0.97 | 0.97 | 0.95 | 0.00 | 0.02 | 0.00 | 1.020 | 0.472 | 112.32 | 5.2 |
| 24.0 | 0.78 | 0.82 | 0.82 | -0.02 | -0.02 | 0.03 | 0.94 | 0.94 | 0.93 | 0.01 | 0.00 | 0.03 | 1.009 | 0.463 | 112.68 | 5.1 |
| 24.5 | 0.73 | 0.78 | 0.77 | 0.01 | -0.02 | 0.00 | 0.90 | 0.90 | 0.87 | 0.00 | -0.01 | 0.01 | 0.983 | 0.454 | 112.67 | 5.0 |
| 25.0 | 0.71 | 0.78 | 0.78 | 0.03 | 0.01 | 0.00 | 0.88 | 0.89 | 0.88 | 0.00 | -0.02 | 0.03 | 0.980 | 0.451 | 114.37 | 5.0 |

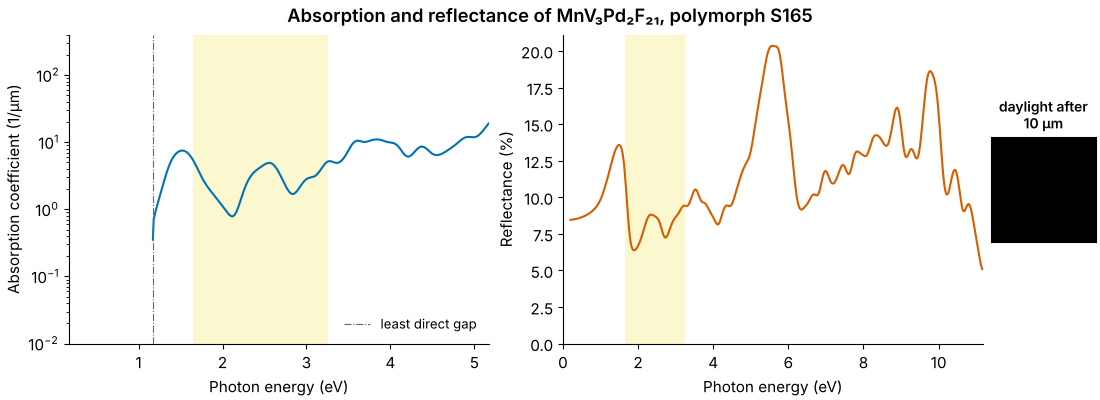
The absorption coefficient of the mean permittivity (left), and the reflectance face on as a mean over polarisations, smoothed by 0.05 eV (middle), moved up by 0.61 eV to HSE06's gap. Yellow marks the visible range. The square is the colour of daylight after 10 µm of the crystal, with no loss to reflection.

Daylight that has passed 10 µm of the crystal has the CIELAB coordinates L* 0, a* 0, b* 0, which is black. With no shift it has L* 0, a* 0, b* 0, which is black. Daylight and the eye are the CIE's standards, D65 and the observer of 1931.

These are the most prominent peaks of the mean ε₂ between bands below 11 eV, after smoothing by 0.1 eV. The shares are those of the transitions within 0.25 eV of each, by the shells on which they start and end.

| Energy (eV) | ε₂ | Largest shares |
| --- | --- | --- |
| 1.48 | 1.52 | Pd d → V d 61%, Pd d → F p 14% and F p → V d 12% |
| 2.50 | 0.59 | Pd d → V d 57%, Pd d → F p 15% and F p → V d 11% |
| 3.72 | 1.01 | Pd d → Pd d 41%, Pd d → F p 15% and Pd d → V d 13% |
| 5.60 | 3.82 | F p → V d 66% and F p → F p 18% |
| 8.26 | 2.56 | F p → V d 48%, F p → F p 18% and F p → Pd d 10% |

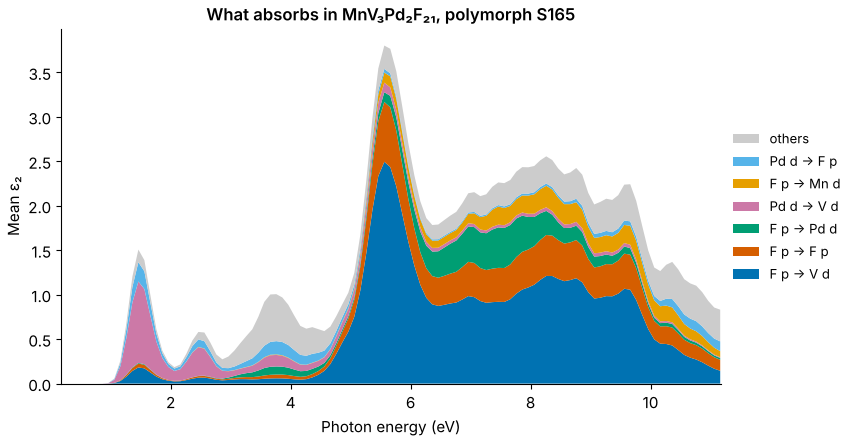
The mean ε₂, moved up by 0.61 eV to HSE06's gap, smoothed by 0.1 eV and split by the shells on which its transitions start and end. The shares are those at the coarser mesh's points, by the states' weights in the atoms' spheres.

#### Energy loss and films

A fast electron loses energy in proportion to −Im(1/ε), which peaks at a plasmon, where ε₁ passes through zero. A peak at which ε₁ stays far from zero comes from transitions between bands, and the main plasmon can lie above the range shown. Local fields, which are left out, move such peaks, and transitions above 30 eV count here only by their static part.

A free-standing film of thickness d passes the share |(1 − r²) e^(iδ) / (1 − r² e^(2iδ))|² of the light, with r = (√ε − 1)/(√ε + 1) and δ = 2π √ε d/λ. The table gives it in %, for the mean permittivity.

| Wavelength (nm) | 50 nm | 200 nm | 1000 nm |
| --- | --- | --- | --- |
| 193 | 15.6 | 0.1 | 0.0 |
| 248 | 47.2 | 7.0 | 0.0 |
| 355 | 49.7 | 18.9 | 0.1 |
| 405 | 61.9 | 48.2 | 4.2 |
| 486 | 60.2 | 30.2 | 0.6 |
| 589 | 78.2 | 76.2 | 41.4 |
| 656 | 79.4 | 69.0 | 16.9 |
| 1064 | 83.4 | 76.0 | 68.0 |
| 1550 | 94.3 | 69.4 | 71.0 |
| 2500 | 97.9 | 79.1 | 70.9 |

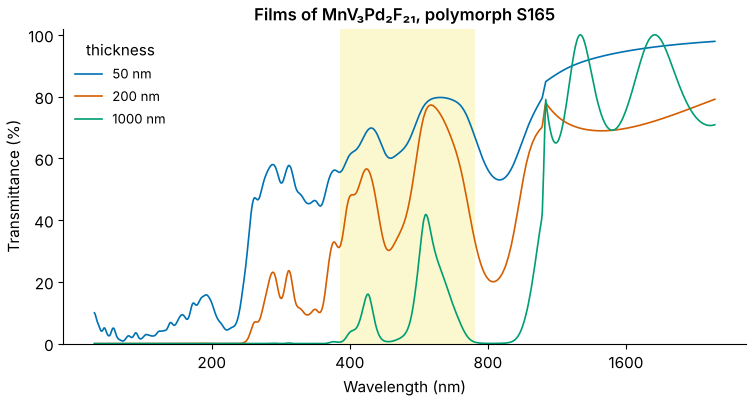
The transmittance of free-standing films of fine grains, with their interference fringes, moved up by 0.61 eV to HSE06's gap. Yellow marks the visible range.

#### Refractive index

Under the gap the principal indices are the roots of the tensor's eigenvalues, and the birefringence is the greatest less the least. The lattice's part, which lowers the index in the infrared, is left out.

| Wavelength (nm) | Least | Middle | Greatest | Mean | Birefringence |
| --- | --- | --- | --- | --- | --- |
| 1550 | 1.756 | 1.785 | 2.046 | 1.862 | 0.290 |
| 2500 | 1.745 | 1.774 | 1.975 | 1.831 | 0.230 |
| 5000 | 1.741 | 1.769 | 1.951 | 1.820 | 0.210 |

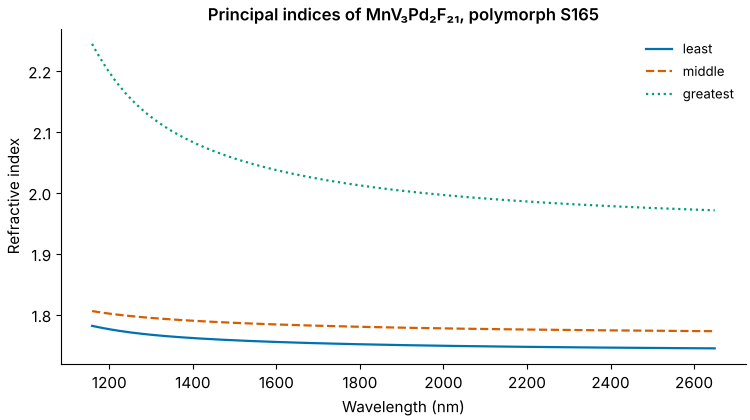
The three principal refractive indices where the crystal doesn't absorb by direct transitions, moved up by 0.61 eV to HSE06's gap. The lattice's part is left out.

Up to 0.88 eV the mean permittivity fits Sellmeier's form n² = 2.8626 + 0.4463 λ²/(λ² − 0.68263), with λ in µm, and misses by 2.4e-04 as a root mean square. From it come the group index, n − λ dn/dλ, and the dispersion of the group velocity, λ³/(2πc²) d²n/dλ². The lattice's part, which turns the dispersion negative in the infrared, is left out.

| Wavelength (nm) | Index | Group index | Dispersion (fs²/mm) |
| --- | --- | --- | --- |
| 1550 | 1.867 | 2.000 | 1643 |
| 2500 | 1.834 | 1.868 | 515 |

#### As a solar absorber

A film of thickness d with a mirror behind it absorbs the share 1 − exp(−2αd) of each energy in the standard spectrum AM1.5G (ASTM G173, 1000 W/m²), which gives its short-circuit current J. Its dark current is taken as the emission of a perfect absorber with its gap of 1.1698 eV, without spin–orbit coupling, at 300 K: J₀ = 2πq (kT)³ (x² + 2x + 2) exp(−x)/(h³c²) = 1.31e-14 mA/cm², with q the electron's charge and x the gap over kT. So a weak edge lowers the current, and isn't allowed to raise the open-circuit voltage, V = kT ln(J/J₀ + 1)/q. The efficiency is the greatest power on the diode's curve, J × V × the fill factor, over the sunlight's. All the sunlight above the gap would give 41.5 mA/cm² and 33.5%, which is Shockley and Queisser's limit. Defects, reflection and transport are left out.

| Thickness (nm) | J (mA/cm²) | Share of the light above the gap (%) | V (V) | Fill factor | Efficiency (%) |
| --- | --- | --- | --- | --- | --- |
| 50 | 11.61 | 28 | 0.890 | 0.871 | 9.0 |
| 100 | 19.00 | 46 | 0.903 | 0.873 | 15.0 |
| 200 | 27.40 | 66 | 0.912 | 0.874 | 21.8 |
| 500 | 36.21 | 87 | 0.919 | 0.874 | 29.1 |
| 1000 | 39.84 | 96 | 0.922 | 0.875 | 32.1 |
| 2000 | 41.20 | 99 | 0.923 | 0.875 | 33.2 |
| 5000 | 41.45 | 100 | 0.923 | 0.875 | 33.4 |

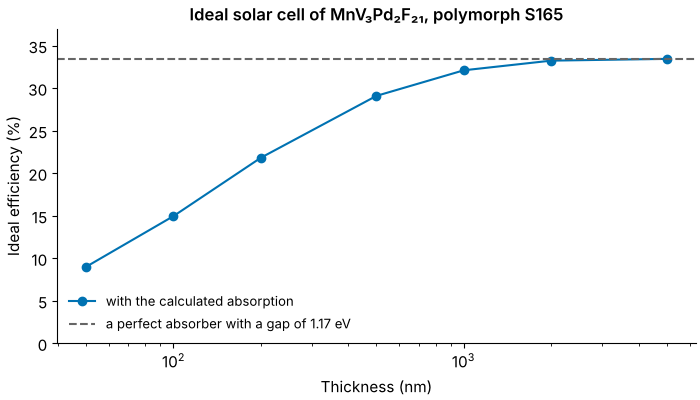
An ideal solar cell's efficiency against the film's thickness, with two passes of the light and a perfect absorber's dark current.

#### Error bars

Each value was found again from the coarser mesh's spectrum, and with the gap raised by its own error bar. Its error bar is the root of the sum of the two changes' squares. That covers the sampling of the Brillouin zone alone. The last column has each value with r²SCAN+rVV10+U's own gap. Neither covers excitons, local fields or the lattice's motion.

|  | Finer mesh | Coarser mesh | Gap raised by its error bar | ± | With no shift |
| --- | --- | --- | --- | --- | --- |
| Mean electronic permittivity after the shift | 3.309 | 3.309 | 3.304 | 0.005 | 3.730 |
| Least principal permittivity | 3.026 | 3.026 | 3.023 | 0.003 | 3.254 |
| Greatest principal permittivity | 3.777 | 3.777 | 3.769 | 0.008 | 4.569 |
| Mean index at 1550 nm | 1.8624 | 1.8623 | 1.8602 | 0.0022 | – |
| Birefringence at 1550 nm without local fields | 0.2896 | 0.2889 | 0.2861 | 0.0035 | – |
| Energy at which absorption first reaches 1 per µm (eV) | 1.208 | 1.210 | 1.217 | 0.009 | 0.663 |
| Absorption 0.5 eV above the least direct gap (1/µm) | 4.86 | 4.76 | 4.88 | 0.10 | 2.97 |
| Absorption 1 eV above the least direct gap (1/µm) | 0.95 | 0.96 | 0.94 | 0.01 | 0.66 |
| Ideal solar efficiency of a 500 nm film (%) | 29.10 | 29.06 | 29.14 | 0.06 | 13.70 |
| Ideal solar efficiency of a 2 µm film (%) | 33.24 | 33.23 | 33.22 | 0.02 | 17.03 |
| Solar limit of a perfect absorber with the same gap (%) | 33.46 | 33.46 | 33.43 | 0.03 | 17.43 |
| Reflectance at 589 nm (%) | 7.35 | 7.35 | 7.26 | 0.09 | 7.49 |

The error bar of HSE06's gaps is the 0.0096 eV between its two meshes, and covers the mesh alone.

#### Limits

The shift rests on HSE06. Another hybrid can give another gap, which the error bars don't cover.

Local fields differ between the axes, so they can change the birefringence by far more than its error bar here. A self-consistent response to a field includes them, and this spectrum doesn't.

Gaussians at a few k-points give the absorption just above the edge as separate bumps, and what they spill under the least direct gap is cut from ε₂ but kept in ε₁. So the onset and any thin film's efficiency are rough.

Transitions within an open shell (d–d or f–f), which are weak but can set a crystal's colour, aren't described by independent electrons. Nor are the multiplets and the pull of a hole left in such a shell, so an edge that starts on one is rough.

HSE06's gap may not have fully settled, since a run with more cycles gives a slightly different one. The error bars don't cover that.



Further known sources of error: the limited number of empty bands; the electrons' incomplete convergence.

## Carrier masses of MnV3Pd2F21 (S165)

The bands are VASP's, in r²SCAN, with a Hubbard U where the polymorph has one.

The values are those of state S165, which stands for the polymorph.

### The bands

The cell, in Å, is the one relaxed in r²SCAN+rVV10, with 27 atoms. Tensors below are in its Cartesian frame, directions in square brackets are the nearest short multiples of its vectors, within 8°, and k-points are fractions of its reciprocal vectors.

```
    4.8724     0.0223    -0.0537
   -0.0598     5.2668     0.0408
   -0.8304    -1.9382    14.0282
```

The density was found in r²SCAN+U without spin–orbit coupling, in VASP, with plane waves to 500 eV on a 5×5×2 mesh. rVV10, which serves the forces, is left out. The density didn't settle in the first tries, of 100 and 200 steps, which the time below includes. The energy was then minimised directly in 47 steps, and the iterations shown are a restart from those orbitals. U − J is 2.5 eV on V d, as fixed by matching half of HSE06's gap in this compound; 2.5 eV on Mn d, as fixed by matching half of HSE06's gap in this compound; 2.5 eV on Pd d, as fixed by matching half of HSE06's gap in this compound. The moments were started parallel, as in the lowest of the calculated orders that fit this cell, and the cell ended with 5.0 μB. That state is kept at every temperature. That parts the two spins' edges by 13 meV for holes and 89 meV for electrons. Once heat disorders the moments both spins would count alike, which can double a band's effective density of states and add up to (k/e) ln 2 to the size of its Seebeck coefficient.

VASP printed these iterations, with the energy, its change and the residuals:

```
       N       E                     dE             d eps       ncg     rms          rms(c)
DAV:   1    -0.232467275755E+03   -0.23247E+03   -0.45102E-05 11799   0.636E-02    0.124E-02
DAV:   2    -0.232467275544E+03    0.21064E-06   -0.10060E-05  9594   0.481E-02    0.919E-03
DAV:   3    -0.232467275542E+03    0.20009E-08   -0.90785E-06  9516   0.347E-02    0.632E-03
DAV:   4    -0.232467276104E+03   -0.56242E-06   -0.48668E-06  9516   0.336E-02    0.620E-03
DAV:   5    -0.232467276503E+03   -0.39902E-06   -0.37742E-06  9489   0.259E-02
   1 F= -.23246728E+03 E0= -.23246728E+03  d E =-.556968E-17  mag=     5.0000
```

Transport needs the bands' slopes within a few kT of each edge, which a uniform mesh smooths over where a valley is narrow. So the levels were found on an 8×8×4 mesh. No band bends sharply enough near an edge to need a finer spacing there. The mesh has 132 distinct k-points. 16 valence and 13 conduction levels come within 1.2 eV of the edges, and BoltzTraP2 fitted each by a Fourier series that reaches 104 Å in real space. The density, the levels and the fit took 3620 s on 60 CPUs (AMD EPYC).

These are the levels in eV that VASP returned at those k-points, beginning with the nearest to either edge. V1 is the highest valence level and C1 the lowest conduction level.

| k | V3 | V2 | V1 | C1 | C2 | C3 |
| --- | --- | --- | --- | --- | --- | --- |
| (0, 0, 0.5) | 0.2727 | 0.4165 | 0.4297 | 0.9838 | 1.0731 | 1.3121 |
| (0, 0, 0) | 0.2727 | 0.4164 | 0.4297 | 0.9843 | 1.0736 | 1.3120 |
| (0, 0, 0.25) | 0.2728 | 0.4165 | 0.4297 | 0.9842 | 1.0735 | 1.3121 |
| (0.125, 0, 0.25) | 0.2437 | 0.3912 | 0.4044 | 0.9859 | 1.0755 | 1.3233 |
| (0.125, 0, 0.5) | 0.2436 | 0.3911 | 0.4042 | 0.9862 | 1.0756 | 1.3234 |
| (0.125, 0, 0) | 0.2436 | 0.3913 | 0.4044 | 0.9865 | 1.0758 | 1.3234 |
| (0.125, −0.125, 0.25) | 0.2139 | 0.3826 | 0.3948 | 0.9865 | 1.0759 | 1.3277 |
| (0.125, 0, −0.25) | 0.2434 | 0.3911 | 0.4042 | 0.9867 | 1.0758 | 1.3233 |
| (0.125, −0.125, 0.5) | 0.2137 | 0.3825 | 0.3947 | 0.9867 | 1.0759 | 1.3277 |
| (0.125, −0.125, 0) | 0.2136 | 0.3826 | 0.3949 | 0.9869 | 1.0760 | 1.3277 |
| (0.125, −0.125, −0.25) | 0.2134 | 0.3825 | 0.3948 | 0.9870 | 1.0760 | 1.3277 |
| (0, 0.125, 0.25) | 0.2492 | 0.4008 | 0.4137 | 0.9872 | 1.0763 | 1.3141 |
| (0, 0.125, 0.5) | 0.2493 | 0.4008 | 0.4136 | 0.9872 | 1.0762 | 1.3142 |
| (0, 0.125, −0.25) | 0.2493 | 0.4007 | 0.4134 | 0.9875 | 1.0765 | 1.3142 |
| (0, 0.125, 0) | 0.2492 | 0.4008 | 0.4137 | 0.9876 | 1.0766 | 1.3142 |
| (0.25, −0.125, 0.25) | 0.1615 | 0.3223 | 0.3335 | 0.9896 | 1.0794 | 1.3523 |
| (0.25, −0.125, 0) | 0.1611 | 0.3224 | 0.3337 | 0.9900 | 1.0794 | 1.3523 |
| (0.25, −0.125, 0.5) | 0.1610 | 0.3221 | 0.3334 | 0.9900 | 1.0795 | 1.3522 |
| (0.25, −0.125, −0.25) | 0.1607 | 0.3223 | 0.3336 | 0.9904 | 1.0796 | 1.3523 |
| (0.125, 0.125, 0.25) | 0.2466 | 0.3724 | 0.3852 | 0.9910 | 1.0801 | 1.3233 |
| (0.25, 0, 0.25) | 0.1676 | 0.3238 | 0.3368 | 0.9911 | 1.0808 | 1.3485 |
| (0.125, −0.25, 0.25) | 0.1759 | 0.3486 | 0.3580 | 0.9912 | 1.0800 | 1.3347 |
| (0.125, 0.125, 0.5) | 0.2465 | 0.3722 | 0.3848 | 0.9914 | 1.0802 | 1.3233 |
| (0.125, −0.25, 0.5) | 0.1757 | 0.3486 | 0.3581 | 0.9914 | 1.0801 | 1.3346 |
| (0.25, 0, 0) | 0.1674 | 0.3239 | 0.3369 | 0.9914 | 1.0808 | 1.3485 |
| (0.25, 0, 0.5) | 0.1673 | 0.3237 | 0.3366 | 0.9915 | 1.0810 | 1.3484 |
| (0.25, −0.25, 0.25) | 0.1779 | 0.3105 | 0.3172 | 0.9915 | 1.0807 | 1.3588 |
| (0.125, 0.125, 0) | 0.2465 | 0.3724 | 0.3850 | 0.9916 | 1.0804 | 1.3233 |
| (0.125, −0.25, 0) | 0.1754 | 0.3486 | 0.3582 | 0.9916 | 1.0802 | 1.3347 |
| (0.125, −0.25, −0.25) | 0.1752 | 0.3486 | 0.3583 | 0.9916 | 1.0802 | 1.3346 |
| (0.25, −0.25, 0) | 0.1775 | 0.3106 | 0.3174 | 0.9917 | 1.0807 | 1.3589 |
| (0.125, 0.125, −0.25) | 0.2462 | 0.3721 | 0.3846 | 0.9918 | 1.0805 | 1.3232 |
| (0.25, 0, −0.25) | 0.1670 | 0.3237 | 0.3366 | 0.9918 | 1.0810 | 1.3485 |
| (0.25, −0.25, 0.5) | 0.1774 | 0.3105 | 0.3173 | 0.9919 | 1.0809 | 1.3587 |
| (0.25, −0.25, −0.25) | 0.1771 | 0.3106 | 0.3175 | 0.9922 | 1.0810 | 1.3588 |
| (0, 0.25, 0.25) | 0.1896 | 0.3574 | 0.3690 | 0.9938 | 1.0823 | 1.3199 |
| (0, 0.25, 0.5) | 0.1898 | 0.3574 | 0.3688 | 0.9938 | 1.0823 | 1.3201 |
| (0, 0.25, 0) | 0.1895 | 0.3573 | 0.3688 | 0.9939 | 1.0824 | 1.3200 |
| (0, 0.25, −0.25) | 0.1897 | 0.3573 | 0.3686 | 0.9940 | 1.0824 | 1.3200 |
| (0.375, −0.25, 0) | 0.1727 | 0.2806 | 0.2869 | 0.9943 | 1.0839 | 1.3740 |
| (0.375, −0.25, 0.25) | 0.1729 | 0.2805 | 0.2869 | 0.9944 | 1.0841 | 1.3739 |
| (0.25, −0.375, 0.25) | 0.1925 | 0.3045 | 0.3077 | 0.9945 | 1.0832 | 1.3650 |
| (0.375, −0.375, 0) | 0.2256 | 0.3161 | 0.3200 | 0.9946 | 1.0839 | 1.3792 |
| (0.25, −0.375, 0) | 0.1922 | 0.3046 | 0.3078 | 0.9947 | 1.0832 | 1.3650 |
| (0.375, −0.125, 0) | 0.1165 | 0.2513 | 0.2616 | 0.9947 | 1.0845 | 1.3697 |
| (0.375, −0.125, 0.25) | 0.1167 | 0.2512 | 0.2615 | 0.9947 | 1.0847 | 1.3695 |
| (0.375, −0.375, 0.25) | 0.2259 | 0.3161 | 0.3201 | 0.9948 | 1.0842 | 1.3794 |
| (0.375, −0.25, 0.5) | 0.1725 | 0.2806 | 0.2871 | 0.9948 | 1.0844 | 1.3737 |
| (0.375, −0.25, −0.25) | 0.1724 | 0.2807 | 0.2871 | 0.9948 | 1.0842 | 1.3738 |
| (0.25, −0.375, 0.5) | 0.1921 | 0.3046 | 0.3078 | 0.9949 | 1.0835 | 1.3649 |
| (0.25, −0.375, −0.25) | 0.1917 | 0.3046 | 0.3078 | 0.9951 | 1.0835 | 1.3648 |
| (0.375, −0.125, 0.5) | 0.1163 | 0.2512 | 0.2615 | 0.9951 | 1.0849 | 1.3694 |
| (0.375, −0.125, −0.25) | 0.1161 | 0.2514 | 0.2617 | 0.9951 | 1.0848 | 1.3695 |
| (0.375, −0.375, −0.25) | 0.2254 | 0.3161 | 0.3201 | 0.9952 | 1.0842 | 1.3790 |
| (0.375, −0.375, 0.5) | 0.2255 | 0.3161 | 0.3202 | 0.9953 | 1.0844 | 1.3792 |
| (0.5, 0.5, 0) | 0.2732 | 0.3487 | 0.3530 | 0.9955 | 1.0852 | 1.3849 |
| (0.5, 0.5, 0.25) | 0.2732 | 0.3488 | 0.3531 | 0.9959 | 1.0854 | 1.3851 |
| (0.375, 0.5, 0) | 0.2550 | 0.3336 | 0.3374 | 0.9961 | 1.0853 | 1.3826 |
| (0.25, 0.125, 0.25) | 0.1922 | 0.3140 | 0.3260 | 0.9962 | 1.0851 | 1.3490 |
| (0.375, 0.5, 0.25) | 0.2552 | 0.3336 | 0.3375 | 0.9962 | 1.0854 | 1.3827 |
| (0.125, −0.375, 0.25) | 0.1550 | 0.3045 | 0.3101 | 0.9963 | 1.0846 | 1.3409 |
| (0.5, 0.375, 0) | 0.2433 | 0.3294 | 0.3350 | 0.9963 | 1.0861 | 1.3836 |
| (0.5, 0.5, 0.5) | 0.2733 | 0.3488 | 0.3532 | 0.9963 | 1.0857 | 1.3853 |
| (0.375, 0, 0.25) | 0.0857 | 0.2409 | 0.2535 | 0.9964 | 1.0861 | 1.3685 |
| (0.125, −0.375, 0.5) | 0.1548 | 0.3045 | 0.3102 | 0.9965 | 1.0847 | 1.3409 |
| (0.25, 0.125, 0) | 0.1920 | 0.3140 | 0.3260 | 0.9965 | 1.0852 | 1.3491 |
| (0.375, 0, 0) | 0.0856 | 0.2410 | 0.2536 | 0.9965 | 1.0860 | 1.3686 |
| (0.125, −0.375, 0) | 0.1545 | 0.3046 | 0.3102 | 0.9966 | 1.0849 | 1.3409 |
| (0.375, 0.5, −0.25) | 0.2548 | 0.3336 | 0.3375 | 0.9966 | 1.0855 | 1.3826 |
| (0.5, 0.375, 0.25) | 0.2433 | 0.3294 | 0.3350 | 0.9966 | 1.0863 | 1.3836 |
| (0.125, −0.375, −0.25) | 0.1541 | 0.3045 | 0.3103 | 0.9967 | 1.0848 | 1.3409 |
| (0.25, 0.125, 0.5) | 0.1918 | 0.3139 | 0.3258 | 0.9967 | 1.0854 | 1.3489 |
| (0.375, 0.5, 0.5) | 0.2550 | 0.3336 | 0.3375 | 0.9967 | 1.0857 | 1.3828 |
| (0.5, 0.375, −0.25) | 0.2433 | 0.3293 | 0.3350 | 0.9967 | 1.0863 | 1.3838 |
| (0.375, 0, 0.5) | 0.0853 | 0.2409 | 0.2535 | 0.9968 | 1.0863 | 1.3685 |
| (0.375, 0, −0.25) | 0.0852 | 0.2410 | 0.2536 | 0.9970 | 1.0862 | 1.3686 |
| (0.5, 0.375, 0.5) | 0.2433 | 0.3294 | 0.3351 | 0.9970 | 1.0865 | 1.3838 |
| (0.25, 0.125, −0.25) | 0.1917 | 0.3140 | 0.3258 | 0.9971 | 1.0855 | 1.3490 |
| (0.125, 0.25, 0.25) | 0.2149 | 0.3322 | 0.3436 | 0.9976 | 1.0858 | 1.3284 |
| (0.125, 0.25, 0.5) | 0.2149 | 0.3320 | 0.3432 | 0.9979 | 1.0860 | 1.3283 |
| (0.25, 0.5, 0.25) | 0.2058 | 0.3022 | 0.3060 | 0.9979 | 1.0863 | 1.3668 |
| (0.125, 0.25, 0) | 0.2147 | 0.3321 | 0.3434 | 0.9980 | 1.0861 | 1.3285 |
| (0.25, 0.5, 0) | 0.2055 | 0.3021 | 0.3059 | 0.9980 | 1.0863 | 1.3666 |
| (0.5, 0.25, 0) | 0.1695 | 0.2783 | 0.2866 | 0.9980 | 1.0879 | 1.3798 |
| (0.5, 0.25, 0.25) | 0.1695 | 0.2784 | 0.2868 | 0.9983 | 1.0881 | 1.3798 |
| (0.5, 0.25, −0.25) | 0.1695 | 0.2783 | 0.2866 | 0.9983 | 1.0881 | 1.3800 |
| (0.125, 0.25, −0.25) | 0.2146 | 0.3319 | 0.3431 | 0.9984 | 1.0863 | 1.3285 |
| (0.25, 0.5, 0.5) | 0.2055 | 0.3022 | 0.3059 | 0.9984 | 1.0867 | 1.3668 |
| (0.25, 0.5, −0.25) | 0.2051 | 0.3021 | 0.3059 | 0.9985 | 1.0867 | 1.3666 |
| (0.5, 0, 0) | 0.0576 | 0.1972 | 0.2089 | 0.9985 | 1.0881 | 1.3740 |
| (0.5, 0.125, 0) | 0.0915 | 0.2219 | 0.2326 | 0.9985 | 1.0882 | 1.3757 |
| (0.5, 0.25, 0.5) | 0.1695 | 0.2783 | 0.2867 | 0.9986 | 1.0883 | 1.3799 |
| (0.5, 0, 0.25) | 0.0575 | 0.1971 | 0.2089 | 0.9987 | 1.0882 | 1.3739 |
| (0.375, 0.375, 0) | 0.2346 | 0.3247 | 0.3311 | 0.9989 | 1.0881 | 1.3820 |
| (0.375, 0.375, 0.25) | 0.2348 | 0.3248 | 0.3312 | 0.9989 | 1.0882 | 1.3819 |
| (0.5, 0.125, 0.25) | 0.0914 | 0.2219 | 0.2327 | 0.9989 | 1.0885 | 1.3757 |
| (0.5, 0.125, −0.25) | 0.0915 | 0.2218 | 0.2326 | 0.9989 | 1.0885 | 1.3756 |
| (0, 0.375, 0.25) | 0.1378 | 0.3011 | 0.3097 | 0.9990 | 1.0870 | 1.3272 |
| (0, 0.375, 0.5) | 0.1381 | 0.3011 | 0.3095 | 0.9990 | 1.0869 | 1.3272 |
| (0.5, 0, 0.5) | 0.0574 | 0.1971 | 0.2089 | 0.9990 | 1.0884 | 1.3739 |
| (0, 0.375, −0.25) | 0.1379 | 0.3010 | 0.3093 | 0.9991 | 1.0870 | 1.3272 |
| (0.5, 0.125, 0.5) | 0.0913 | 0.2218 | 0.2326 | 0.9991 | 1.0886 | 1.3755 |
| (0, 0.375, 0) | 0.1375 | 0.3010 | 0.3094 | 0.9992 | 1.0872 | 1.3271 |
| (0.375, 0.125, 0.25) | 0.1202 | 0.2523 | 0.2639 | 0.9994 | 1.0885 | 1.3712 |
| (0.375, 0.125, 0) | 0.1201 | 0.2523 | 0.2639 | 0.9995 | 1.0885 | 1.3713 |
| (0.375, 0.375, 0.5) | 0.2347 | 0.3248 | 0.3312 | 0.9995 | 1.0885 | 1.3820 |
| (0.375, 0.375, −0.25) | 0.2345 | 0.3247 | 0.3311 | 0.9995 | 1.0884 | 1.3822 |
| (0.125, 0.5, 0.25) | 0.1529 | 0.2782 | 0.2829 | 0.9998 | 1.0876 | 1.3419 |
| (0.375, 0.125, 0.5) | 0.1199 | 0.2522 | 0.2638 | 0.9998 | 1.0888 | 1.3711 |
| (0.375, 0.125, −0.25) | 0.1198 | 0.2522 | 0.2638 | 0.9999 | 1.0887 | 1.3712 |
| (0.125, 0.5, 0) | 0.1523 | 0.2782 | 0.2828 | 1.0000 | 1.0879 | 1.3420 |
| (0.125, 0.5, 0.5) | 0.1528 | 0.2781 | 0.2828 | 1.0000 | 1.0877 | 1.3420 |
| (0.125, 0.5, −0.25) | 0.1522 | 0.2782 | 0.2828 | 1.0002 | 1.0880 | 1.3420 |
| (0, 0.5, 0.5) | 0.1309 | 0.2703 | 0.2755 | 1.0005 | 1.0881 | 1.3303 |
| (0.25, 0.25, 0.25) | 0.2079 | 0.3045 | 0.3138 | 1.0006 | 1.0889 | 1.3545 |
| (0, 0.5, 0.25) | 0.1305 | 0.2703 | 0.2755 | 1.0007 | 1.0884 | 1.3304 |
| (0.25, 0.375, 0.25) | 0.2124 | 0.3002 | 0.3065 | 1.0007 | 1.0889 | 1.3621 |
| (0.375, 0.25, 0) | 0.1809 | 0.2895 | 0.2985 | 1.0007 | 1.0897 | 1.3770 |
| (0.375, 0.25, 0.25) | 0.1810 | 0.2895 | 0.2985 | 1.0007 | 1.0898 | 1.3768 |
| (0, 0.5, 0) | 0.1301 | 0.2703 | 0.2755 | 1.0008 | 1.0885 | 1.3303 |
| (0.125, 0.375, 0.25) | 0.1711 | 0.2905 | 0.2989 | 1.0008 | 1.0886 | 1.3365 |
| (0.25, 0.25, 0) | 0.2076 | 0.3045 | 0.3138 | 1.0009 | 1.0890 | 1.3546 |
| (0.25, 0.375, 0) | 0.2121 | 0.3002 | 0.3065 | 1.0009 | 1.0890 | 1.3622 |
| (0.125, 0.375, 0.5) | 0.1709 | 0.2903 | 0.2986 | 1.0010 | 1.0887 | 1.3365 |
| (0.125, 0.375, 0) | 0.1706 | 0.2904 | 0.2987 | 1.0011 | 1.0889 | 1.3366 |
| (0.25, 0.25, 0.5) | 0.2075 | 0.3044 | 0.3136 | 1.0011 | 1.0892 | 1.3544 |
| (0.25, 0.375, 0.5) | 0.2121 | 0.3002 | 0.3065 | 1.0012 | 1.0893 | 1.3621 |
| (0.375, 0.25, 0.5) | 0.1808 | 0.2895 | 0.2984 | 1.0012 | 1.0902 | 1.3768 |
| (0.25, 0.25, −0.25) | 0.2072 | 0.3043 | 0.3135 | 1.0013 | 1.0893 | 1.3545 |
| (0.375, 0.25, −0.25) | 0.1807 | 0.2895 | 0.2984 | 1.0013 | 1.0901 | 1.3770 |
| (0.125, 0.375, −0.25) | 0.1706 | 0.2903 | 0.2985 | 1.0014 | 1.0890 | 1.3366 |
| (0.25, 0.375, −0.25) | 0.2118 | 0.3001 | 0.3064 | 1.0014 | 1.0893 | 1.3622 |

BoltzTraP2 returned 0.4297 eV for the valence band's top and 0.9838 eV for the conduction band's bottom. Their difference is a gap of 0.554 eV, against 0.383 eV in the run that relaxed the cell, which had rVV10 and other settings, and no Hubbard term. The gap is left as it is, with no hybrid's correction.

A series can swing between its points, so 28 further k-points beside the edges were calculated and kept out of the fit:

| k | V1 calculated | V1 fitted | C1 calculated | C1 fitted |
| --- | --- | --- | --- | --- |
| (0.004, −0.009, −0.011) | 0.4296 | 0.4296 | 0.9843 | 0.9843 |
| (−0.02, −0.007, 0.028) | 0.4290 | 0.4290 | 0.9845 | 0.9844 |
| (−0.012, 0.024, −0.071) | 0.4290 | 0.4290 | 0.9844 | 0.9844 |
| (−0.051, 0.044, 0.057) | 0.4243 | 0.4243 | 0.9848 | 0.9848 |
| (0.004, −0.009, 0.239) | 0.4296 | 0.4296 | 0.9842 | 0.9842 |
| (−0.02, −0.007, 0.278) | 0.4290 | 0.4289 | 0.9844 | 0.9843 |
| (−0.012, 0.024, 0.179) | 0.4290 | 0.4290 | 0.9844 | 0.9844 |
| (−0.051, 0.044, 0.307) | 0.4242 | 0.4242 | 0.9846 | 0.9846 |
| (0.004, −0.009, 0.489) | 0.4296 | 0.4296 | 0.9839 | 0.9838 |
| (−0.02, −0.007, −0.472) | 0.4289 | 0.4290 | 0.9840 | 0.9839 |
| (−0.012, 0.024, 0.429) | 0.4290 | 0.4290 | 0.9841 | 0.9840 |
| (−0.051, 0.044, −0.443) | 0.4242 | 0.4242 | 0.9843 | 0.9843 |
| (0.004, 0.116, −0.011) | 0.4156 | 0.4157 | 0.9873 | 0.9873 |
| (−0.02, 0.119, 0.028) | 0.4156 | 0.4156 | 0.9869 | 0.9869 |
| (−0.012, 0.149, −0.071) | 0.4075 | 0.4075 | 0.9885 | 0.9885 |
| (−0.051, 0.169, 0.057) | 0.3999 | 0.4001 | 0.9887 | 0.9887 |
| (0.004, 0.116, 0.239) | 0.4157 | 0.4157 | 0.9869 | 0.9869 |
| (−0.02, 0.119, 0.278) | 0.4156 | 0.4156 | 0.9866 | 0.9866 |
| (−0.012, 0.149, 0.179) | 0.4077 | 0.4077 | 0.9883 | 0.9882 |
| (−0.051, 0.169, 0.307) | 0.4000 | 0.4001 | 0.9885 | 0.9885 |
| (0.129, −0.009, 0.239) | 0.4032 | 0.4033 | 0.9859 | 0.9859 |
| (0.105, −0.007, 0.278) | 0.4118 | 0.4118 | 0.9853 | 0.9852 |
| (0.113, 0.024, 0.179) | 0.4075 | 0.4075 | 0.9863 | 0.9862 |
| (0.074, 0.044, 0.307) | 0.4175 | 0.4175 | 0.9857 | 0.9856 |
| (0.129, −0.009, 0.489) | 0.4031 | 0.4031 | 0.9862 | 0.9861 |
| (0.105, −0.007, −0.472) | 0.4116 | 0.4116 | 0.9856 | 0.9855 |
| (0.113, 0.024, 0.429) | 0.4073 | 0.4073 | 0.9862 | 0.9862 |
| (0.074, 0.044, −0.443) | 0.4173 | 0.4173 | 0.9859 | 0.9859 |

Over all the bands, weighted by how near each level is to its edge, the root mean square miss is 0.1 meV. The series doesn't overshoot the calculated edges.

### Valleys and band edges

A valley is a minimum of a band's distance from the gap. Minima with a barrier of under 15 meV between them count as one valley, which is placed at a point of symmetry if it holds one, and its depth is that of its lowest point. These lie within 0.3 eV of their edge. Copies are those that symmetry makes, less any that are joined in that way, and more copies or bands hold more carriers at the same energy. Each band here holds one electron to a cell, since the two spins are counted apart.

| Carriers | k | Depth (eV) | Copies | Bands |
| --- | --- | --- | --- | --- |
| holes | (0, 0, 0.5) | 0.000 | 1 | 2 |
| holes | (0.5, 0.5, 0.5) | 0.077 | 1 | 2 |
| holes | (0.5, 0.5, 0.5) | 0.156 | 1 | 1 |
| holes | (0, 0, 0) | 0.157 | 1 | 1 |
| holes | (0, 0, 0.5) | 0.172 | 1 | 1 |
| holes | (0.5, 0.5, 0) | 0.180 | 1 | 1 |
| electrons | (0, 0, 0.5) | 0.000 | 1 | 1 |
| electrons | (0, 0, 0.5) | 0.089 | 1 | 1 |

The highest valence band is 0.22 eV wide among the calculated points, and the lowest conduction band 0.02 eV.

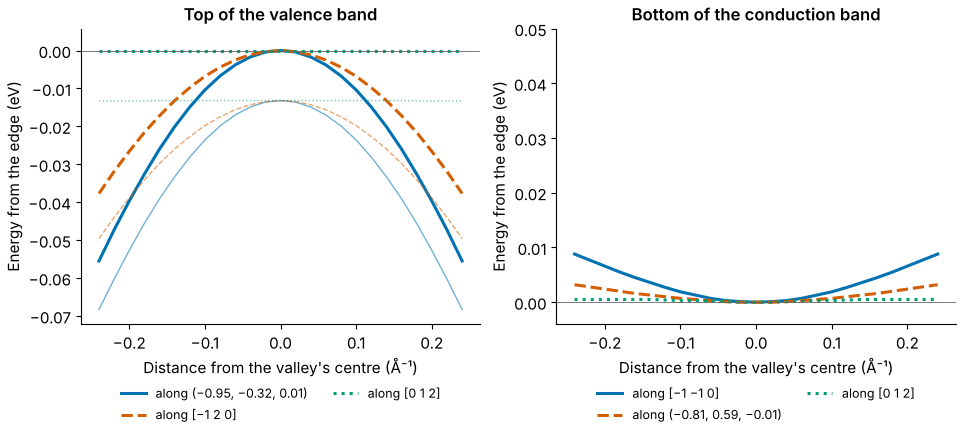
The interpolated bands of MnV3Pd2F21 (S165) near each edge, in r²SCAN+U, along the three principal axes of that side's conductivity. Thick lines are the band at the edge, and thin ones any of the next three that come into view. The two panels have their own scales.

The band at the holes' edge, in eV from that edge, through k = (0, 0, 0.5):

| Distance (Å⁻¹) | Along (−0.95, −0.32, 0.01) | Along [−1 2 0] | Along [0 1 2] |
| --- | --- | --- | --- |
| −0.24 | −0.0555 | −0.0377 | 0.0000 |
| −0.22 | −0.0473 | −0.0319 | 0.0000 |
| −0.20 | −0.0397 | −0.0266 | 0.0000 |
| −0.18 | −0.0326 | −0.0216 | 0.0000 |
| −0.16 | −0.0260 | −0.0172 | 0.0000 |
| −0.14 | −0.0201 | −0.0132 | 0.0000 |
| −0.12 | −0.0149 | −0.0098 | 0.0000 |
| −0.10 | −0.0104 | −0.0068 | 0.0000 |
| −0.08 | −0.0067 | −0.0044 | 0.0000 |
| −0.06 | −0.0038 | −0.0025 | 0.0000 |
| −0.04 | −0.0017 | −0.0011 | 0.0000 |
| −0.02 | −0.0004 | −0.0003 | 0.0000 |
| 0.00 | 0.0000 | 0.0000 | 0.0000 |
| 0.02 | −0.0004 | −0.0003 | 0.0000 |
| 0.04 | −0.0017 | −0.0011 | 0.0000 |
| 0.06 | −0.0038 | −0.0025 | 0.0000 |
| 0.08 | −0.0067 | −0.0044 | 0.0000 |
| 0.10 | −0.0104 | −0.0068 | 0.0000 |
| 0.12 | −0.0149 | −0.0098 | 0.0000 |
| 0.14 | −0.0201 | −0.0132 | 0.0000 |
| 0.16 | −0.0260 | −0.0172 | 0.0000 |
| 0.18 | −0.0326 | −0.0216 | 0.0000 |
| 0.20 | −0.0397 | −0.0266 | 0.0000 |
| 0.22 | −0.0473 | −0.0319 | 0.0000 |
| 0.24 | −0.0555 | −0.0377 | 0.0000 |

Its rise is its mean move away from the gap at ±0.04 Å⁻¹, and a parabola has m/mₑ = 3.81 eV Å² × k² over that rise. These masses are the fitted series' at this one point, and the next section's average over all the warm carriers.

| Along | Rise (meV) | Mass (mₑ) |
| --- | --- | --- |
| (−0.95, −0.32, 0.01) | 1.70 | 3.6 |
| [−1 2 0] | 1.10 | 5.5 |
| [0 1 2] | 0.00 | flat |

The band at the electrons' edge, in eV from that edge, through k = (0, 0, 0.5):

| Distance (Å⁻¹) | Along [−1 −1 0] | Along (−0.81, 0.59, −0.01) | Along [0 1 2] |
| --- | --- | --- | --- |
| −0.24 | 0.0088 | 0.0032 | 0.0005 |
| −0.22 | 0.0077 | 0.0028 | 0.0005 |
| −0.20 | 0.0066 | 0.0024 | 0.0005 |
| −0.18 | 0.0055 | 0.0020 | 0.0005 |
| −0.16 | 0.0045 | 0.0016 | 0.0005 |
| −0.14 | 0.0036 | 0.0013 | 0.0005 |
| −0.12 | 0.0027 | 0.0010 | 0.0004 |
| −0.10 | 0.0019 | 0.0007 | 0.0003 |
| −0.08 | 0.0013 | 0.0005 | 0.0003 |
| −0.06 | 0.0007 | 0.0003 | 0.0002 |
| −0.04 | 0.0003 | 0.0001 | 0.0001 |
| −0.02 | 0.0001 | 0.0000 | 0.0000 |
| 0.00 | 0.0000 | 0.0000 | 0.0000 |
| 0.02 | 0.0001 | 0.0000 | 0.0000 |
| 0.04 | 0.0003 | 0.0001 | 0.0001 |
| 0.06 | 0.0007 | 0.0003 | 0.0002 |
| 0.08 | 0.0013 | 0.0005 | 0.0003 |
| 0.10 | 0.0019 | 0.0007 | 0.0003 |
| 0.12 | 0.0027 | 0.0010 | 0.0004 |
| 0.14 | 0.0036 | 0.0013 | 0.0005 |
| 0.16 | 0.0045 | 0.0016 | 0.0005 |
| 0.18 | 0.0055 | 0.0020 | 0.0005 |
| 0.20 | 0.0066 | 0.0024 | 0.0005 |
| 0.22 | 0.0077 | 0.0028 | 0.0005 |
| 0.24 | 0.0088 | 0.0032 | 0.0005 |

Its rises and masses are found in the same way.

| Along | Rise (meV) | Mass (mₑ) |
| --- | --- | --- |
| [−1 −1 0] | 0.30 | 20 |
| (−0.81, 0.59, −0.01) | 0.10 | flat |
| [0 1 2] | 0.10 | flat |

### Effective masses

The mass that counts for conduction averages over every valley and band that the carriers occupy. With one time τ between collisions, σ = ne²τ/m, so the calculated σ/τ and n give the tensor 1/m without any knowledge of τ.

For holes at 300 K, BoltzTraP2 returned these densities and conductivities, with σ/τ in 10¹⁶ S/(m s):

| Fermi level into the band (eV) | Holes per cm³ | xx | xy | xz | yy | yz | zz |
| --- | --- | --- | --- | --- | --- | --- | --- |
| −0.260 | 1.41×10¹⁶ | 0.0080 | 0.0008 | −0.0001 | 0.0060 | 0.0000 | 0.0000 |
| −0.240 | 3.07×10¹⁶ | 0.0174 | 0.0017 | −0.0002 | 0.0129 | 0.0001 | 0.0000 |
| −0.220 | 6.65×10¹⁶ | 0.0376 | 0.0037 | −0.0004 | 0.0281 | 0.0002 | 0.0000 |
| −0.200 | 1.44×10¹⁷ | 0.0816 | 0.0080 | −0.0008 | 0.0608 | 0.0004 | 0.0000 |
| −0.180 | 3.12×10¹⁷ | 0.1769 | 0.0173 | −0.0018 | 0.1318 | 0.0008 | 0.0000 |
| −0.160 | 6.77×10¹⁷ | 0.3832 | 0.0375 | −0.0040 | 0.2856 | 0.0018 | 0.0001 |
| −0.140 | 1.47×10¹⁸ | 0.8297 | 0.0813 | −0.0086 | 0.6183 | 0.0038 | 0.0002 |
| −0.120 | 3.17×10¹⁸ | 1.7943 | 0.1757 | −0.0185 | 1.3373 | 0.0082 | 0.0003 |
| −0.100 | 6.85×10¹⁸ | 3.8701 | 0.3784 | −0.0399 | 2.8845 | 0.0177 | 0.0007 |
| −0.080 | 1.47×10¹⁹ | 8.2997 | 0.8097 | −0.0856 | 6.1872 | 0.0381 | 0.0016 |
| −0.060 | 3.13×10¹⁹ | 17.5893 | 1.7073 | −0.1815 | 13.1181 | 0.0808 | 0.0034 |
| −0.040 | 6.53×10¹⁹ | 36.4059 | 3.4969 | −0.3760 | 27.1762 | 0.1679 | 0.0069 |

Between those rows, the 1.0×10¹⁷ holes per cm³ of a net doping of 10¹⁷ have this σ/τ, in the same unit:

```
    0.058262     0.005712    -0.000601
    0.005712     0.043415     0.000267
   -0.000601     0.000267     0.000011
```

Dividing by ne²/mₑ = 0.2900, also in that unit, gives 1/m in 1/mₑ:

```
    0.20090     0.01970    -0.00207
    0.01970     0.14970     0.00092
   -0.00207     0.00092     0.00004
```

Its principal masses are 4.8 along (0.95, 0.32, −0.01), 7.0 along [−1 2 0] and over 30 along [0 1 2]. The conductivity mass of grains side by side is their harmonic mean, 8.56 mₑ. The Fermi level lies 0.209 eV from the edge, inside the gap, where one parabolic band of free electrons would hold 7.82×10¹⁵ per cm³. The density-of-states mass is therefore (1.03×10¹⁷/7.82×10¹⁵)^(2/3) = 5.57 mₑ.

With four different tenths of the k-points left out of the fit, though never the two at the edges, the conductivity mass is 8.552, 8.552, 8.547 and 8.553. Its largest change, 0.0083 mₑ, is taken as the error from the sampling.

For electrons at 300 K, BoltzTraP2 returned these densities and conductivities, with σ/τ in 10¹⁶ S/(m s):

| Fermi level into the band (eV) | Electrons per cm³ | xx | xy | xz | yy | yz | zz |
| --- | --- | --- | --- | --- | --- | --- | --- |
| −0.304 | 1.44×10¹⁶ | 0.0001 | 0.0001 | 0.0000 | 0.0001 | 0.0000 | 0.0000 |
| −0.284 | 3.12×10¹⁶ | 0.0002 | 0.0001 | 0.0000 | 0.0002 | 0.0000 | 0.0000 |
| −0.264 | 6.76×10¹⁶ | 0.0003 | 0.0003 | 0.0000 | 0.0005 | 0.0000 | 0.0000 |
| −0.244 | 1.47×10¹⁷ | 0.0007 | 0.0006 | 0.0000 | 0.0011 | 0.0000 | 0.0000 |
| −0.224 | 3.18×10¹⁷ | 0.0015 | 0.0013 | 0.0000 | 0.0024 | 0.0000 | 0.0000 |
| −0.204 | 6.88×10¹⁷ | 0.0034 | 0.0028 | 0.0000 | 0.0052 | 0.0000 | 0.0001 |
| −0.184 | 1.49×10¹⁸ | 0.0073 | 0.0062 | 0.0000 | 0.0112 | 0.0000 | 0.0002 |
| −0.164 | 3.23×10¹⁸ | 0.0157 | 0.0134 | 0.0000 | 0.0242 | 0.0000 | 0.0005 |
| −0.144 | 6.99×10¹⁸ | 0.0340 | 0.0289 | 0.0001 | 0.0523 | 0.0000 | 0.0010 |
| −0.124 | 1.51×10¹⁹ | 0.0732 | 0.0623 | 0.0001 | 0.1127 | −0.0001 | 0.0022 |
| −0.104 | 3.26×10¹⁹ | 0.1567 | 0.1333 | 0.0003 | 0.2411 | −0.0002 | 0.0047 |
| −0.084 | 6.97×10¹⁹ | 0.3305 | 0.2813 | 0.0006 | 0.5084 | −0.0004 | 0.0100 |

Between those rows, the 1.0×10¹⁷ electrons per cm³ of a net doping of 10¹⁷ have this σ/τ, in the same unit:

```
    0.000501     0.000426     0.000001
    0.000426     0.000772    -0.000001
    0.000001    -0.000001     0.000015
```

Dividing by ne²/mₑ = 0.2900, also in that unit, gives 1/m in 1/mₑ:

```
    0.00173     0.00147     0.00000
    0.00147     0.00266     0.00000
    0.00000     0.00000     0.00005
```

Its principal masses are over 30 along [1 1 0], over 30 along (0.81, −0.59, 0.01) and over 30 along [0 1 2]. The conductivity mass of grains side by side is their harmonic mean, 675 mₑ, which says only that the band is flat and its carriers are localised. The Fermi level lies 0.253 eV from the edge, inside the gap, where one parabolic band of free electrons would hold 1.40×10¹⁵ per cm³. The density-of-states mass is therefore (1.03×10¹⁷/1.40×10¹⁵)^(2/3) = 17.6 mₑ.

With four different tenths of the k-points left out of the fit, though never the two at the edges, the conductivity mass is 676.0, 675.0, 673.3 and 675.4. Its largest change, 2.1 mₑ, is taken as the error from the sampling. BoltzTraP2's four fits and sums, for both carriers, took 21 s on 4 CPUs (Intel Xeon @ 2.80GHz).

Hotter carriers reach further from the edge, where a band is no longer a parabola and other valleys begin:

| Carriers | T (K) | Lightest | Middle | Heaviest | Conductivity mass | Density-of-states mass |
| --- | --- | --- | --- | --- | --- | --- |
| holes | 300 | 4.82 | 6.99 | over 30 | 8.56 | 5.57 |
| holes | 600 | 8.11 | 10.4 | over 30 | 13.7 | 5.80 |
| holes | 900 | 11.5 | 14.0 | over 30 | 19.0 | 5.78 |
| electrons | 300 | over 30 | over 30 | over 30 | over 30 | 17.6 |
| electrons | 600 | over 30 | over 30 | over 30 | over 30 | 11.1 |
| electrons | 900 | over 30 | over 30 | over 30 | over 30 | 8.40 |

### The undoped crystal

A band holds carriers as N = 2(m kT/2πħ²)^(3/2) levels at its edge would, with m the density-of-states mass above. Heat then excites nᵢ = √(N_c N_v) exp(−E_g/2kT) of each kind. The gap is 0.554 eV, as these bands have it, and is kept at its value for atoms at rest.

| T (K) | N_c (per cm³) | N_v (per cm³) | E_g/2kT | nᵢ (per cm³) | Fermi level above the valence top (eV) |
| --- | --- | --- | --- | --- | --- |
| 300 | 1.85×10²¹ | 3.30×10²⁰ | 10.72 | 1.73×10¹⁶ | 0.255 |
| 600 | 2.62×10²¹ | 9.92×10²⁰ | 5.36 | 7.59×10¹⁸ | 0.252 |
| 900 | 3.18×10²¹ | 1.81×10²¹ | 3.57 | 6.74×10¹⁹ | 0.255 |

### Limits

A mass's error bar is its largest change when a tenth of the k-points is left out of the fit. That covers the sampling alone, and not the functional or the model. Spin–orbit coupling is left out of S165, though heavy elements make up much of a band edge in the run that relaxed the cell, so that side's mass is uncertain. Any open shell's filling is the one in which the run settled, and wasn't compared with others. No Boltzmann mobility is given. Moments that heat has disordered would scatter the carriers and change their bands, which this calculation leaves out. Whether the crystal can be doped is a question for its defects.

## Thermoelectric transport in MnV3Pd2F21 (S165)

The bands are VASP's, in r²SCAN, with a Hubbard U where the polymorph has one.

The values are those of state S165, which stands for the polymorph. The bands, and any rates of scattering, are those of the calculation of the carriers.

### From the bands alone

The Seebeck coefficient S is the mean entropy that a carrier takes with it, over its charge. It depends on how the time between collisions changes with energy, and not on its size, so with few carriers, all of one kind, the bands nearly settle it. Rigid bands are filled to each doping. Two simple models show how much it hangs on the scattering: one time for all carriers, and a rate in proportion to the density of states, as sound waves give. σ/τ is the conductivity for each second of that one time. A mean S is tr(σS)/tr σ, in which each direction counts by its conductivity, so off-diagonal terms can put it outside the three entries shown. The second model's rate can turn the sign of S, which is that model's doing and no prediction. Where heat excites about as many carriers as the doping gives, electrons and holes cancel in S, which then hangs on the gap and on the ratio of their times.

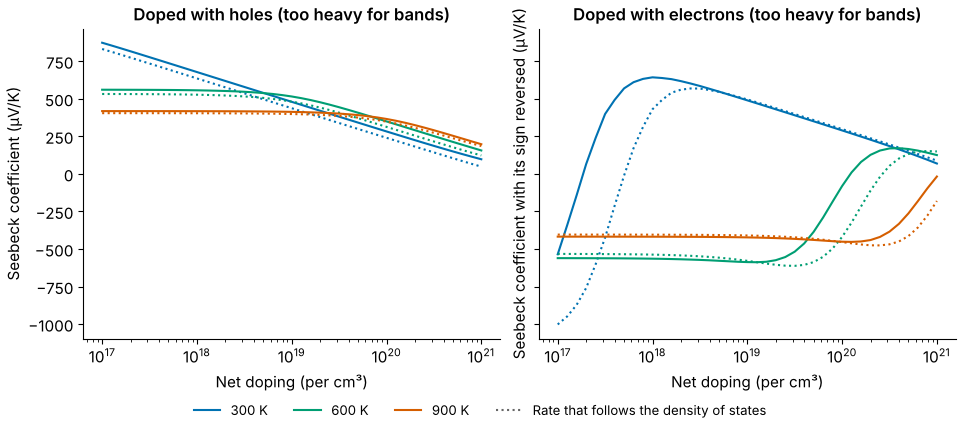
The Seebeck coefficient of MnV3Pd2F21 (S165) from its bands alone, for grains side by side. Solid lines give every carrier the same time between collisions, and dotted ones a rate of scattering in proportion to the density of states. Where the carriers are too heavy for bands, the values are only formal.

With holes, which are too heavy for band transport, so that these are formal values, BoltzTraP2's sums give the following, with S in μV/K:

| T (K) | Net doping per cm³ | Fermi level into the band (eV) | S xx | S yy | S zz | Mean S | Mean S in the second model | σ/τ (S/(m s)) |
| --- | --- | --- | --- | --- | --- | --- | --- | --- |
| 300 | 10¹⁷ | −0.209 | +871 | +876 | +533 | +873 | +831 | 3.39×10¹⁴ |
| 300 | 3×10¹⁷ | −0.181 | +780 | +784 | +708 | +781 | +739 | 9.91×10¹⁴ |
| 300 | 10¹⁸ | −0.150 | +676 | +681 | +643 | +678 | +635 | 3.29×10¹⁵ |
| 300 | 3×10¹⁸ | −0.121 | +582 | +586 | +551 | +583 | +541 | 9.88×10¹⁵ |
| 300 | 10¹⁹ | −0.090 | +478 | +483 | +448 | +480 | +437 | 3.29×10¹⁶ |
| 300 | 3×10¹⁹ | −0.061 | +384 | +389 | +354 | +385 | +343 | 9.81×10¹⁶ |
| 300 | 10²⁰ | −0.028 | +281 | +286 | +252 | +282 | +240 | 3.22×10¹⁷ |
| 300 | 3×10²⁰ | +0.006 | +189 | +195 | +162 | +191 | +147 | 9.18×10¹⁷ |
| 300 | 10²¹ | +0.054 | +94 | +103 | +76 | +97 | +48 | 2.52×10¹⁸ |
| 600 | 10¹⁷ | −0.252 | +557 | +563 | −355 | +560 | +532 | 1.59×10¹⁶ |
| 600 | 3×10¹⁷ | −0.251 | +556 | +562 | −352 | +559 | +531 | 1.61×10¹⁶ |
| 600 | 10¹⁸ | −0.248 | +553 | +559 | −342 | +556 | +527 | 1.68×10¹⁶ |
| 600 | 3×10¹⁸ | −0.242 | +543 | +551 | −308 | +547 | +516 | 1.91×10¹⁶ |
| 600 | 10¹⁹ | −0.220 | +510 | +520 | −152 | +515 | +481 | 2.90×10¹⁶ |
| 600 | 3×10¹⁹ | −0.177 | +443 | +454 | +188 | +448 | +411 | 6.52×10¹⁶ |
| 600 | 10²⁰ | −0.117 | +345 | +356 | +315 | +349 | +313 | 2.03×10¹⁷ |
| 600 | 3×10²⁰ | −0.057 | +252 | +263 | +254 | +256 | +220 | 5.83×10¹⁷ |
| 600 | 10²¹ | +0.017 | +150 | +163 | +168 | +156 | +123 | 1.69×10¹⁸ |
| 900 | 10¹⁷ | −0.255 | +408 | +424 | −208 | +418 | +404 | 1.00×10¹⁷ |
| 900 | 3×10¹⁷ | −0.255 | +408 | +424 | −208 | +418 | +404 | 1.00×10¹⁷ |
| 900 | 10¹⁸ | −0.254 | +408 | +424 | −207 | +417 | +404 | 1.01×10¹⁷ |
| 900 | 3×10¹⁸ | −0.253 | +407 | +423 | −205 | +416 | +402 | 1.02×10¹⁷ |
| 900 | 10¹⁹ | −0.249 | +403 | +419 | −196 | +413 | +398 | 1.08×10¹⁷ |
| 900 | 3×10¹⁹ | −0.238 | +393 | +408 | −168 | +402 | +386 | 1.24×10¹⁷ |
| 900 | 10²⁰ | −0.200 | +357 | +372 | −41 | +365 | +348 | 1.96×10¹⁷ |
| 900 | 3×10²⁰ | −0.131 | +286 | +301 | +170 | +294 | +277 | 4.50×10¹⁷ |
| 900 | 10²¹ | −0.031 | +187 | +204 | +195 | +197 | +185 | 1.32×10¹⁸ |

With four different tenths of the k-points left out of the fit, the mean S at 300 K and 10¹⁹ holes per cm³ is +479.6, +479.4, +479.4 and +479.5.

With electrons, which are too heavy for band transport, so that these are formal values, BoltzTraP2's sums give the following, with S in μV/K:

| T (K) | Net doping per cm³ | Fermi level into the band (eV) | S xx | S yy | S zz | Mean S | Mean S in the second model | σ/τ (S/(m s)) |
| --- | --- | --- | --- | --- | --- | --- | --- | --- |
| 300 | 10¹⁷ | −0.253 | +779 | +440 | −868 | +535 | +1002 | 1.39×10¹³ |
| 300 | 3×10¹⁷ | −0.225 | +2 | −357 | −787 | −362 | +465 | 1.59×10¹³ |
| 300 | 10¹⁸ | −0.194 | −574 | −633 | −687 | −643 | −430 | 4.27×10¹³ |
| 300 | 3×10¹⁸ | −0.166 | −581 | −585 | −593 | −589 | −568 | 1.25×10¹⁴ |
| 300 | 10¹⁹ | −0.135 | −489 | −486 | −489 | −489 | −495 | 4.16×10¹⁴ |
| 300 | 3×10¹⁹ | −0.106 | −395 | −391 | −394 | −395 | −403 | 1.24×10¹⁵ |
| 300 | 10²⁰ | −0.074 | −290 | −286 | −289 | −289 | −298 | 4.01×10¹⁵ |
| 300 | 3×10²⁰ | −0.044 | −191 | −186 | −188 | −190 | −201 | 1.11×10¹⁶ |
| 300 | 10²¹ | −0.005 | −72 | −65 | −63 | −69 | −88 | 2.67×10¹⁶ |
| 600 | 10¹⁷ | −0.302 | +558 | +563 | −358 | +561 | +533 | 1.57×10¹⁶ |
| 600 | 3×10¹⁷ | −0.301 | +559 | +564 | −360 | +562 | +534 | 1.55×10¹⁶ |
| 600 | 10¹⁸ | −0.299 | +562 | +567 | −369 | +565 | +538 | 1.48×10¹⁶ |
| 600 | 3×10¹⁸ | −0.292 | +571 | +573 | −389 | +572 | +548 | 1.30×10¹⁶ |
| 600 | 10¹⁹ | −0.270 | +592 | +583 | −418 | +587 | +579 | 8.69×10¹⁵ |
| 600 | 3×10¹⁹ | −0.228 | +572 | +503 | −392 | +527 | +612 | 4.36×10¹⁵ |
| 600 | 10²⁰ | −0.167 | +251 | +96 | −304 | +81 | +420 | 3.16×10¹⁵ |
| 600 | 3×10²⁰ | −0.108 | −135 | −135 | −209 | −167 | −38 | 6.01×10¹⁵ |
| 600 | 10²¹ | −0.034 | −194 | −100 | −93 | −125 | −149 | 1.54×10¹⁶ |
| 900 | 10¹⁷ | −0.299 | +408 | +424 | −208 | +418 | +404 | 1.00×10¹⁷ |
| 900 | 3×10¹⁷ | −0.299 | +409 | +424 | −208 | +418 | +404 | 9.99×10¹⁶ |
| 900 | 10¹⁸ | −0.298 | +409 | +425 | −209 | +418 | +405 | 9.94×10¹⁶ |
| 900 | 3×10¹⁸ | −0.297 | +410 | +426 | −211 | +419 | +406 | 9.79×10¹⁶ |
| 900 | 10¹⁹ | −0.293 | +413 | +429 | −218 | +423 | +410 | 9.31×10¹⁶ |
| 900 | 3×10¹⁹ | −0.281 | +422 | +439 | −234 | +432 | +421 | 8.07×10¹⁶ |
| 900 | 10²⁰ | −0.244 | +442 | +459 | −250 | +452 | +454 | 5.15×10¹⁶ |
| 900 | 3×10²⁰ | −0.175 | +386 | +416 | −209 | +395 | +472 | 2.51×10¹⁶ |
| 900 | 10²¹ | −0.071 | −31 | +129 | −106 | +18 | +180 | 1.94×10¹⁶ |

With four different tenths of the k-points left out of the fit, the mean S at 300 K and 10¹⁹ electrons per cm³ is −489.3, −489.4, −489.3 and −489.4.

### Limits

The error bar on a Seebeck coefficient from the bands alone is its largest change when a tenth of the k-points is left out of the fit. That covers the sampling alone, and not the functional or the model. Spin–orbit coupling is left out of S165, though heavy elements make up much of a band edge in the run that relaxed the cell, so that side's mass is uncertain. U − J is 2.5 eV on V d, as fixed by matching half of HSE06's gap in this compound; 2.5 eV on Mn d, as fixed by matching half of HSE06's gap in this compound; 2.5 eV on Pd d, as fixed by matching half of HSE06's gap in this compound. The moments were started parallel, as in the lowest of the calculated orders that fit this cell, and the cell ended with 5.0 μB. That state is kept at every temperature. That parts the two spins' edges by 13 meV for holes and 89 meV for electrons. Once heat disorders the moments both spins would count alike, which can double a band's effective density of states and add up to (k/e) ln 2 to the size of its Seebeck coefficient. Any open shell's filling is the one in which the run settled, and wasn't compared with others. No power factor is given. Moments that heat has disordered would scatter the carriers and change their bands, which this calculation leaves out. The holes are so heavy that they may hop, and the Seebeck coefficient of a band then doesn't apply. The electrons are so heavy that they may hop, and the Seebeck coefficient of a band then doesn't apply. The bands are taken as rigid, and as they are at 0 K. Whether the crystal can be doped so far, or survives these temperatures, isn't decided here.
